# Simulated properties of Ba12Mg7Be2As6Cl24, polymorph F1 (part 1 of 4)

The nominal charges in Ba12Mg7Be2As6Cl24 are Ba +2, Mg +2, Be +2, As -3 and Cl -1. A structure search gave the polymorphs and their orderings their names. “The learned potential” is the interatomic potential of that search. PET-MAD and PET-OMat are open learned potentials, and are named wherever they're used. These logs supplement a report on the compound, whose other calculations supply the inputs that aren't derived here.

F1-1, one ordering of polymorph F1, as relaxed in r²SCAN+rVV10 with no U, in fractional coordinates:
P1; a 7.140, b 11.744, c 17.306, α 89.5, β 86.7, γ 89.6
Ba 0.640 0.134 0.918
Ba 0.599 0.930 0.181
Ba 0.653 0.741 0.765
Ba 0.050 0.085 0.367
Ba 0.618 0.543 0.046
Ba 0.113 0.241 0.107
Ba 0.588 0.336 0.305
Ba 0.178 0.041 0.722
Ba 0.129 0.833 0.980
Ba 0.145 0.447 0.846
Ba 0.086 0.624 0.258
Ba 0.709 0.313 0.664
Mg 0.250 0.753 0.582
Mg 0.926 0.776 0.465
Mg 0.424 0.902 0.448
Mg 0.733 0.983 0.554
Mg 0.977 0.409 0.474
Mg 0.515 0.613 0.447
Mg 0.307 0.464 0.575
Be 0.284 0.102 0.521
Be 0.439 0.265 0.501
As 0.101 0.949 0.534
As 0.149 0.605 0.477
As 0.617 0.413 0.492
As 0.557 0.108 0.449
As 0.608 0.773 0.543
As 0.154 0.260 0.567
Cl 0.857 0.851 0.335
Cl 0.903 0.528 0.712
Cl 0.352 0.735 0.121
Cl 0.874 0.343 0.979
Cl 0.883 0.644 0.911
Cl 0.343 0.141 0.239
Cl 0.414 0.514 0.699
Cl 0.327 0.857 0.322
Cl 0.857 0.438 0.173
Cl 0.661 0.036 0.682
Cl 0.383 0.343 0.980
Cl 0.406 0.938 0.854
Cl 0.895 0.932 0.846
Cl 0.347 0.440 0.178
Cl 0.204 0.774 0.717
Cl 0.824 0.139 0.231
Cl 0.052 0.353 0.343
Cl 0.369 0.032 0.049
Cl 0.875 0.031 0.047
Cl 0.396 0.640 0.905
Cl 0.933 0.230 0.796
Cl 0.864 0.736 0.122
Cl 0.410 0.242 0.788
Cl 0.617 0.604 0.313
Ba has 7 to 9 As/Cl at 2.98–3.89 Å (uncounted ones from 3.80); Mg has 4 As/Cl at 2.35–2.73 Å; Be has 3 As at 2.16–2.27 Å.
By those neighbours, the Ba polyhedra share corners, edges and faces with one another and form a three-dimensional network; the Mg polyhedra share corners and edges with one another and form chains; the Be polyhedra share edges with one another and form isolated groups. All the bonds between cations and anions together form a three-dimensional network.

A calculation below may use another cell or other axes, or relax the structure again.

## Charges and bonding of Ba12Mg7Be2As6Cl24 in polymorph F1

Values are for ordering F1-1 (P1) alone. It stands for 100% of this polymorph's weight at 300 K, which includes any orderings that have no DFT of their own.

Bader's analysis divides space at the surfaces across which the electron density has no gradient, so that each nucleus has a basin. The basins were found in the density of all electrons, rebuilt from the projector-augmented waves, with the weights of Yu and Trinkle in critic2. The smooth valence density was then added up in them, since a grid can't resolve the cusps at the nuclei.

The cell has 51 atoms, and these vectors in Å, which fix the axes x, y and z and all fractional coordinates: a₁ = (7.1398, -0.0154, 0.0021); a₂ = (0.1134, 11.7438, -0.0258); a₃ = (0.9780, 0.1926, 17.2769). The density is that of r²SCAN+rVV10 in VASP at 600 eV, on a 3×2×1 mesh of k-points, and is tabulated on a grid of 120×200×300 points.

```
       N       E                     dE             d eps       ncg     rms          rms(c)
DAV:   1    -0.703050331623E+03   -0.70305E+03   -0.12844E+01  2224   0.106E+01    0.397E+00
DAV:   2    -0.703077791418E+03   -0.27460E-01   -0.89944E-01  3104   0.389E+00    0.298E+00
DAV:   3    -0.703049634323E+03    0.28157E-01   -0.17025E-01  2944   0.116E+00    0.518E-01
DAV:   4    -0.703051987433E+03   -0.23531E-02   -0.40268E-02  2720   0.635E-01    0.323E-01
DAV:   5    -0.703051940861E+03    0.46572E-04   -0.36032E-03  3272   0.241E-01    0.235E-01
DAV:   6    -0.703051731284E+03    0.20958E-03   -0.11292E-03  2624   0.960E-02    0.876E-02
DAV:   7    -0.703051760545E+03   -0.29262E-04   -0.41618E-04  2744   0.589E-02    0.466E-02
DAV:   8    -0.703051750606E+03    0.99393E-05   -0.68242E-05  2080   0.311E-02
   1 F= -.70305175E+03 E0= -.70305175E+03  d E =-.125803E-11
```

This is critic2's table, with the atoms in order of atomic number. Volumes are in bohr³, each of 0.14818 Å³. The last column has the valence electrons in each basin, and the columns cp, ncp and mult, which label the sites, aren't used. Nor are Pop and Lap, the sums of the whole density and its Laplacian, which the cusps spoil.

```
* Integrated atomic properties
# Integrable properties 1 to 4
# Id   cp   ncp   Name  Z   mult     Volume            Pop             Lap          electrons
  1    1    1      Be   4   --   2.27452322E+01  2.48461031E+00 -3.01788174E-03  4.90538966E-01
  2    2    2      Be   4   --   2.23701587E+01  2.47139942E+00  1.25135624E-02  4.77744507E-01
  3    3    3      Mg   12  --   4.76321170E+01  1.03736674E+01 -6.70393700E-02  4.18929627E-01
  4    4    4      Mg   12  --   4.76681153E+01  1.03391401E+01  2.69164474E-02  4.27719210E-01
  5    5    5      Mg   12  --   4.55735102E+01  1.03233223E+01  5.65253265E-03  4.27441765E-01
  6    6    6      Mg   12  --   4.81149583E+01  1.04203025E+01 -1.27097356E-01  4.33458304E-01
  7    7    7      Mg   12  --   4.90699520E+01  1.06014980E+01 -2.01850886E-01  4.35799000E-01
  8    8    8      Mg   12  --   4.67382416E+01  1.03603700E+01  7.34672977E-01  4.26916133E-01
  9    9    9      Mg   12  --   4.64431942E+01  1.03255624E+01  7.03168851E-02  4.18593160E-01
  10   10   10     Cl   17  --   2.19248689E+02  1.78334501E+01  2.95699951E-01  7.86458638E+00
  11   11   11     Cl   17  --   2.37428334E+02  1.74621889E+01  2.02929663E-01  7.81545655E+00
  12   12   12     Cl   17  --   2.35817682E+02  1.78260874E+01 -1.36416988E-02  7.81201659E+00
  13   13   13     Cl   17  --   2.31106258E+02  1.75498516E+01 -2.55198757E-02  7.80962355E+00
  14   14   14     Cl   17  --   2.32819297E+02  1.80495577E+01  1.05382202E-01  7.81074059E+00
  15   15   15     Cl   17  --   2.13095715E+02  1.79986341E+01 -7.66952602E-01  7.80656635E+00
  16   16   16     Cl   17  --   2.15201751E+02  1.76077187E+01  1.42404447E-03  7.85403762E+00
  17   17   17     Cl   17  --   2.18388085E+02  1.75714157E+01  9.88717919E-02  7.86012080E+00
  18   18   18     Cl   17  --   2.08284367E+02  1.78036411E+01 -3.86123368E-02  7.79938351E+00
  19   19   19     Cl   17  --   2.27604076E+02  1.78650879E+01  2.78724204E-01  7.87151819E+00
  20   20   20     Cl   17  --   2.34416225E+02  1.77901978E+01  5.45671618E-02  7.81089032E+00
  21   21   21     Cl   17  --   2.12045949E+02  1.76722543E+01 -5.36508794E-03  7.80147113E+00
  22   22   22     Cl   17  --   2.13977729E+02  1.74169145E+01 -2.54740261E-01  7.80468767E+00
  23   23   23     Cl   17  --   2.14223948E+02  1.76511718E+01 -3.85372600E-02  7.80371172E+00
  24   24   24     Cl   17  --   2.25438319E+02  1.76044641E+01  1.64276996E-01  7.84919396E+00
  25   25   25     Cl   17  --   2.12441773E+02  1.78745073E+01 -3.76125646E-01  7.80037881E+00
  26   26   26     Cl   17  --   2.19190438E+02  1.78495569E+01 -1.03914570E+01  7.86820856E+00
  27   27   27     Cl   17  --   2.33399093E+02  1.75351105E+01  1.30824630E-01  7.80949611E+00
  28   28   28     Cl   17  --   2.33446421E+02  1.84603528E+01 -1.99831370E-01  7.81008368E+00
  29   29   29     Cl   17  --   2.33335226E+02  1.75072224E+01 -2.76486189E-02  7.81033856E+00
  30   30   30     Cl   17  --   2.10059905E+02  1.94453232E+01  1.03944148E-01  7.80138813E+00
  31   31   31     Cl   17  --   2.34062561E+02  1.75448784E+01  2.84924062E-02  7.81120993E+00
  32   32   32     Cl   17  --   2.13765906E+02  1.75357401E+01 -1.78906146E-02  7.80589216E+00
  33   33   33     Cl   17  --   2.26253407E+02  1.85942666E+01 -1.07798012E-01  7.85787205E+00
  34   34   34     As   33  --   2.84574290E+02  3.57667993E+01 -8.48608530E-01  1.72788763E+01
  35   35   35     As   33  --   3.26577755E+02  4.53407165E+01 -6.14442810E-01  1.72506434E+01
  36   36   36     As   33  --   2.90031955E+02  3.45622005E+01  9.01946464E-02  1.72125234E+01
  37   37   37     As   33  --   3.07561684E+02  3.42730406E+01 -1.08389175E-01  1.72605043E+01
  38   38   38     As   33  --   3.21675858E+02  3.50384574E+01  1.02724639E-01  1.72477076E+01
  39   39   39     As   33  --   3.16804820E+02  3.48011676E+01  5.58363616E-02  1.72500437E+01
  40   40   40     Ba   56  --   1.77531155E+02  5.27308798E+01  5.93817447E-02  8.38098887E+00
  41   41   41     Ba   56  --   1.82373589E+02  5.31252443E+01 -5.92924511E-03  8.36838368E+00
  42   42   42     Ba   56  --   1.95722479E+02  5.24305087E+01 -3.82923020E-02  8.35070286E+00
  43   43   43     Ba   56  --   1.82082115E+02  1.58186340E+02  1.18884033E+01  8.48333454E+00
  44   44   44     Ba   56  --   1.81000916E+02  5.27576652E+01  2.53802075E-02  8.37458646E+00
  45   45   45     Ba   56  --   1.77476955E+02  5.29052046E+01 -1.87164211E-02  8.38142430E+00
  46   46   46     Ba   56  --   1.82703079E+02  5.23679069E+01  1.02039913E-01  8.44104726E+00
  47   47   47     Ba   56  --   1.84007409E+02  5.28717225E+01  4.71405038E-01  8.42631122E+00
  48   48   48     Ba   56  --   1.81548097E+02  5.25343246E+01  1.21707757E-02  8.37352436E+00
  49   49   49     Ba   56  --   1.79080811E+02  5.23223797E+01 -3.87565317E-02  8.37653869E+00
  50   50   50     Ba   56  --   1.90662343E+02  5.26571165E+01 -8.59037693E-01  8.36578662E+00
  51   51   51     Ba   56  --   1.83423173E+02  5.27642766E+01  7.25523462E-02  8.47105826E+00
------------------------------------------------------------------------------------------------
  Sum                            9.77624512E+03  1.46318542E+03 -5.53346396E-11  3.95999999E+02
```

critic2 took 24.7 s, reading the grids included, with 16 threads (AMD EPYC).

The basins hold 396.000 of the cell's 396 valence electrons, and fill 1448.69 of its 1448.69 Å³. An atom's charge is the valence count that the calculation gives it, less the electrons N in its basin. Its radius is that of a sphere of the basin's volume.

| Site | Atoms | Fractional position | Valence | N | Charge (e) | Volume (Å³) | Radius (Å) |
| --- | --- | --- | --- | --- | --- | --- | --- |
| Ba1 | 1 | 0.640 0.134 0.918 | 10 | 8.381 | +1.619 | 26.31 | 1.84 |
| Ba2 | 1 | 0.599 0.930 0.181 | 10 | 8.368 | +1.632 | 27.03 | 1.86 |
| Ba3 | 1 | 0.653 0.741 0.765 | 10 | 8.351 | +1.649 | 29.00 | 1.91 |
| Ba4 | 1 | 0.050 0.085 0.367 | 10 | 8.483 | +1.517 | 26.98 | 1.86 |
| Ba5 | 1 | 0.618 0.543 0.046 | 10 | 8.375 | +1.625 | 26.82 | 1.86 |
| Ba6 | 1 | 0.113 0.241 0.107 | 10 | 8.381 | +1.619 | 26.30 | 1.84 |
| Ba7 | 1 | 0.588 0.336 0.305 | 10 | 8.441 | +1.559 | 27.07 | 1.86 |
| Ba8 | 1 | 0.178 0.041 0.722 | 10 | 8.426 | +1.574 | 27.27 | 1.87 |
| Ba9 | 1 | 0.129 0.833 0.980 | 10 | 8.373 | +1.627 | 26.90 | 1.86 |
| Ba10 | 1 | 0.145 0.447 0.846 | 10 | 8.377 | +1.623 | 26.54 | 1.85 |
| Ba11 | 1 | 0.086 0.624 0.258 | 10 | 8.366 | +1.634 | 28.25 | 1.89 |
| Ba12 | 1 | 0.709 0.313 0.664 | 10 | 8.471 | +1.529 | 27.18 | 1.87 |
| Mg1 | 1 | 0.250 0.753 0.582 | 2 | 0.419 | +1.581 | 7.06 | 1.19 |
| Mg2 | 1 | 0.926 0.776 0.465 | 2 | 0.428 | +1.572 | 7.06 | 1.19 |
| Mg3 | 1 | 0.424 0.902 0.448 | 2 | 0.427 | +1.573 | 6.75 | 1.17 |
| Mg4 | 1 | 0.733 0.983 0.554 | 2 | 0.433 | +1.567 | 7.13 | 1.19 |
| Mg5 | 1 | 0.977 0.409 0.474 | 2 | 0.436 | +1.564 | 7.27 | 1.20 |
| Mg6 | 1 | 0.515 0.613 0.447 | 2 | 0.427 | +1.573 | 6.93 | 1.18 |
| Mg7 | 1 | 0.307 0.464 0.575 | 2 | 0.419 | +1.581 | 6.88 | 1.18 |
| Be1 | 1 | 0.284 0.102 0.521 | 2 | 0.490 | +1.510 | 3.37 | 0.93 |
| Be2 | 1 | 0.439 0.265 0.501 | 2 | 0.478 | +1.522 | 3.31 | 0.92 |
| As1 | 1 | 0.101 0.949 0.534 | 15 | 17.279 | -2.279 | 42.17 | 2.16 |
| As2 | 1 | 0.149 0.605 0.477 | 15 | 17.251 | -2.251 | 48.39 | 2.26 |
| As3 | 1 | 0.617 0.413 0.492 | 15 | 17.212 | -2.212 | 42.98 | 2.17 |
| As4 | 1 | 0.557 0.108 0.449 | 15 | 17.261 | -2.261 | 45.58 | 2.22 |
| As5 | 1 | 0.608 0.773 0.543 | 15 | 17.248 | -2.248 | 47.67 | 2.25 |
| As6 | 1 | 0.154 0.260 0.567 | 15 | 17.250 | -2.250 | 46.95 | 2.24 |
| Cl1 | 1 | 0.857 0.851 0.335 | 7 | 7.865 | -0.865 | 32.49 | 1.98 |
| Cl2 | 1 | 0.903 0.528 0.712 | 7 | 7.816 | -0.816 | 35.18 | 2.03 |
| Cl3 | 1 | 0.352 0.735 0.121 | 7 | 7.812 | -0.812 | 34.94 | 2.03 |
| Cl4 | 1 | 0.874 0.343 0.979 | 7 | 7.810 | -0.810 | 34.25 | 2.01 |
| Cl5 | 1 | 0.883 0.644 0.911 | 7 | 7.811 | -0.811 | 34.50 | 2.02 |
| Cl6 | 1 | 0.343 0.141 0.239 | 7 | 7.807 | -0.807 | 31.58 | 1.96 |
| Cl7 | 1 | 0.414 0.514 0.699 | 7 | 7.854 | -0.854 | 31.89 | 1.97 |
| Cl8 | 1 | 0.327 0.857 0.322 | 7 | 7.860 | -0.860 | 32.36 | 1.98 |
| Cl9 | 1 | 0.857 0.438 0.173 | 7 | 7.799 | -0.799 | 30.86 | 1.95 |
| Cl10 | 1 | 0.661 0.036 0.682 | 7 | 7.872 | -0.872 | 33.73 | 2.00 |
| Cl11 | 1 | 0.383 0.343 0.980 | 7 | 7.811 | -0.811 | 34.74 | 2.02 |
| Cl12 | 1 | 0.406 0.938 0.854 | 7 | 7.801 | -0.801 | 31.42 | 1.96 |
| Cl13 | 1 | 0.895 0.932 0.846 | 7 | 7.805 | -0.805 | 31.71 | 1.96 |
| Cl14 | 1 | 0.347 0.440 0.178 | 7 | 7.804 | -0.804 | 31.74 | 1.96 |
| Cl15 | 1 | 0.204 0.774 0.718 | 7 | 7.849 | -0.849 | 33.41 | 2.00 |
| Cl16 | 1 | 0.824 0.139 0.231 | 7 | 7.800 | -0.800 | 31.48 | 1.96 |
| Cl17 | 1 | 0.052 0.353 0.343 | 7 | 7.868 | -0.868 | 32.48 | 1.98 |
| Cl18 | 1 | 0.369 0.032 0.049 | 7 | 7.809 | -0.809 | 34.59 | 2.02 |
| Cl19 | 1 | 0.875 0.031 0.047 | 7 | 7.810 | -0.810 | 34.59 | 2.02 |
| Cl20 | 1 | 0.396 0.640 0.905 | 7 | 7.810 | -0.810 | 34.58 | 2.02 |
| Cl21 | 1 | 0.933 0.230 0.796 | 7 | 7.801 | -0.801 | 31.13 | 1.95 |
| Cl22 | 1 | 0.864 0.736 0.122 | 7 | 7.811 | -0.811 | 34.68 | 2.02 |
| Cl23 | 1 | 0.410 0.242 0.788 | 7 | 7.806 | -0.806 | 31.68 | 1.96 |
| Cl24 | 1 | 0.617 0.604 0.313 | 7 | 7.858 | -0.858 | 33.53 | 2.00 |

For an error bar the charges were found again in r²SCAN with lighter settings: 500 eV, a 2×1×1 mesh, a grid of 100×162×240 points and no rVV10.

```
* Integrated atomic properties
# Integrable properties 1 to 4
# Id   cp   ncp   Name  Z   mult     Volume            Pop             Lap          electrons
  1    1    1      Be   4   --   2.30489167E+01  2.48747552E+00 -1.20132753E-01  4.96166844E-01
  2    2    2      Be   4   --   2.27636276E+01  2.48370035E+00  4.59248598E-02  4.84370953E-01
  3    3    3      Mg   12  --   4.77775213E+01  1.09388855E+01 -3.63534631E-01  4.21018303E-01
  4    4    4      Mg   12  --   4.78764521E+01  1.02253063E+01 -1.38542691E-02  4.27390379E-01
  5    5    5      Mg   12  --   4.56549860E+01  1.02237026E+01  3.40125520E-02  4.26827837E-01
  6    6    6      Mg   12  --   4.83850753E+01  1.04801963E+01  1.27439335E-01  4.35152803E-01
  7    7    7      Mg   12  --   4.94372158E+01  1.02164696E+01  3.64611304E-01  4.37286268E-01
  8    8    8      Mg   12  --   4.68936229E+01  1.02199585E+01 -1.80404713E-01  4.27719753E-01
  9    9    9      Mg   12  --   4.65154827E+01  1.06867860E+01  3.40508217E-02  4.17858353E-01
  10   10   10     Cl   17  --   2.19057275E+02  1.73955919E+01  5.99273820E-02  7.86383770E+00
  11   11   11     Cl   17  --   2.37656776E+02  1.75186894E+01 -3.91287597E-02  7.81742658E+00
  12   12   12     Cl   17  --   2.35815948E+02  1.97884810E+01  1.12177348E-01  7.81391424E+00
  13   13   13     Cl   17  --   2.31105305E+02  1.73448308E+01 -8.00420357E-02  7.81174886E+00
  14   14   14     Cl   17  --   2.32816877E+02  1.73083650E+01 -1.99344040E-01  7.81271391E+00
  15   15   15     Cl   17  --   2.13084725E+02  1.74358355E+01  2.45657244E-01  7.80830400E+00
  16   16   16     Cl   17  --   2.15053635E+02  1.73061446E+01 -9.17637129E-02  7.85321989E+00
  17   17   17     Cl   17  --   2.18186831E+02  1.76717282E+01  8.32296986E-02  7.85908978E+00
  18   18   18     Cl   17  --   2.08259579E+02  1.75275174E+01 -8.76879253E-01  7.80138571E+00
  19   19   19     Cl   17  --   2.27370217E+02  1.85862618E+01 -2.78958643E-01  7.87084049E+00
  20   20   20     Cl   17  --   2.34439768E+02  1.74538488E+01  2.37705458E-01  7.81307182E+00
  21   21   21     Cl   17  --   2.12035028E+02  1.79443252E+01 -1.02688735E-01  7.80342921E+00
  22   22   22     Cl   17  --   2.14032683E+02  1.78243150E+01  1.68682294E-01  7.80693743E+00
  23   23   23     Cl   17  --   2.14276908E+02  1.74138102E+01  6.33865962E-01  7.80589580E+00
  24   24   24     Cl   17  --   2.25260225E+02  1.73733521E+01  1.04556475E+00  7.84916906E+00
  25   25   25     Cl   17  --   2.12446482E+02  1.70676242E+01 -1.08685347E-03  7.80188471E+00
  26   26   26     Cl   17  --   2.18986157E+02  1.80456874E+01  4.60404506E-02  7.86781756E+00
  27   27   27     Cl   17  --   2.33414254E+02  1.83768156E+01 -1.15833251E-01  7.81149508E+00
  28   28   28     Cl   17  --   2.33457581E+02  1.75735594E+01  2.84621141E-02  7.81210170E+00
  29   29   29     Cl   17  --   2.33316285E+02  1.73888074E+01 -1.25493406E-01  7.81229994E+00
  30   30   30     Cl   17  --   2.10070947E+02  1.76649193E+01  6.12460868E-02  7.80320533E+00
  31   31   31     Cl   17  --   2.34030334E+02  1.73989803E+01  1.99275182E-01  7.81295716E+00
  32   32   32     Cl   17  --   2.13829160E+02  1.87959257E+01 -1.06655664E-01  7.80793078E+00
  33   33   33     Cl   17  --   2.26191501E+02  1.83667627E+01  7.51328111E-02  7.85816297E+00
  34   34   34     As   33  --   2.84614490E+02  3.60000320E+01 -8.06982143E-02  1.72807299E+01
  35   35   35     As   33  --   3.26392145E+02  3.47860389E+01 -4.28917005E-01  1.72503037E+01
  36   36   36     As   33  --   2.89720875E+02  3.51534509E+01 -5.55117917E-01  1.72105157E+01
  37   37   37     As   33  --   3.07508858E+02  3.38472640E+01  3.65349423E-01  1.72598047E+01
  38   38   38     As   33  --   3.21464546E+02  3.51185829E+01 -4.57333361E-02  1.72469830E+01
  39   39   39     As   33  --   3.16595816E+02  3.49423074E+01 -2.03885093E-01  1.72514179E+01
  40   40   40     Ba   56  --   1.77479925E+02  5.27124743E+01 -8.43400192E-02  8.37694544E+00
  41   41   41     Ba   56  --   1.82328339E+02  5.20384750E+01  7.18255969E-03  8.36430582E+00
  42   42   42     Ba   56  --   1.95817436E+02  5.22960819E+01 -1.49203526E-01  8.34690496E+00
  43   43   43     Ba   56  --   1.82047662E+02  5.81983479E+01 -5.55108187E-01  8.48012304E+00
  44   44   44     Ba   56  --   1.80944564E+02  7.79307438E+01  1.10843224E-01  8.37041863E+00
  45   45   45     Ba   56  --   1.77437498E+02  5.26650590E+01 -2.84434292E-02  8.37740886E+00
  46   46   46     Ba   56  --   1.82677189E+02  5.25554541E+01  1.99780993E-01  8.43719568E+00
  47   47   47     Ba   56  --   1.84018047E+02  5.17327828E+01 -3.26162384E-01  8.42246958E+00
  48   48   48     Ba   56  --   1.81487331E+02  7.47688390E+01 -7.31856979E-02  8.36934787E+00
  49   49   49     Ba   56  --   1.79011929E+02  5.18603213E+01  5.28723048E-03  8.37225706E+00
  50   50   50     Ba   56  --   1.90736270E+02  5.33882271E+01  4.54349555E-01  8.36191985E+00
  51   51   51     Ba   56  --   1.83414816E+02  5.23312909E+01  4.80796893E-01  8.46831263E+00
------------------------------------------------------------------------------------------------
  Sum                            9.77624512E+03  1.39686043E+03 -8.12910850E-12  3.95999996E+02
```

critic2 took 13.6 s, reading the grids included, with 16 threads (Intel(R) Xeon(R) Processor @ 2.80GHz).

Then they were found with those settings in the hybrid HSE06.

```
       N       E                     dE             d eps       ncg     rms          rms(c)
DAV:   1    -0.263759100807E+03   -0.26376E+03   -0.16666E+01  1112   0.129E+01    0.693E+00
DAV:   2    -0.263847719905E+03   -0.88619E-01   -0.58292E-01  1448   0.328E+00    0.610E+00
DAV:   3    -0.263834122857E+03    0.13597E-01   -0.42349E-02  1360   0.703E-01    0.461E+00
DAV:   4    -0.263822683837E+03    0.11439E-01   -0.80167E-03  1040   0.232E-01    0.343E+00
DAV:   5    -0.263817558432E+03    0.51254E-02   -0.52230E-03   944   0.201E-01    0.254E+00
DAV:   6    -0.263815344140E+03    0.22143E-02   -0.25986E-03   848   0.197E-01    0.188E+00
DAV:   7    -0.263814345156E+03    0.99898E-03   -0.12460E-03   696   0.184E-01    0.141E+00
DAV:   8    -0.263813891594E+03    0.45356E-03   -0.84179E-04   648   0.188E-01    0.105E+00
DAV:   9    -0.263813717506E+03    0.17409E-03   -0.72993E-04   600   0.175E-01    0.787E-01
DAV:  10    -0.263813679577E+03    0.37928E-04   -0.59162E-04   576   0.160E-01    0.589E-01
DAV:  11    -0.263813699046E+03   -0.19469E-04   -0.46165E-04   576   0.138E-01    0.439E-01
DAV:  12    -0.263813739063E+03   -0.40017E-04   -0.33983E-04   576   0.120E-01    0.327E-01
DAV:  13    -0.263813780959E+03   -0.41895E-04   -0.24407E-04   576   0.100E-01    0.244E-01
DAV:  14    -0.263813818467E+03   -0.37508E-04   -0.16900E-04   576   0.846E-02
   1 F= -.26381382E+03 E0= -.26381382E+03  d E =-.235004E-11
```

```
* Integrated atomic properties
# Integrable properties 1 to 4
# Id   cp   ncp   Name  Z   mult     Volume            Pop             Lap          electrons
  1    1    1      Be   4   --   2.41850325E+01  2.51383874E+00 -1.26653994E-01  5.22175058E-01
  2    2    2      Be   4   --   2.39465322E+01  2.50923428E+00  5.01277095E-02  5.09549942E-01
  3    3    3      Mg   12  --   4.85004423E+01  1.09586463E+01 -3.79300603E-01  4.39568420E-01
  4    4    4      Mg   12  --   4.87636737E+01  1.02463801E+01 -1.06527303E-02  4.47235214E-01
  5    5    5      Mg   12  --   4.63095057E+01  1.02435666E+01  2.13989092E-02  4.45552082E-01
  6    6    6      Mg   12  --   4.92669771E+01  1.05017125E+01  8.22549101E-02  4.55454995E-01
  7    7    7      Mg   12  --   5.04126043E+01  1.02386134E+01  3.49540430E-01  4.58224305E-01
  8    8    8      Mg   12  --   4.76885662E+01  1.02408775E+01 -1.85699300E-01  4.47430020E-01
  9    9    9      Mg   12  --   4.72027207E+01  1.07062804E+01  1.80276532E-03  4.36167007E-01
  10   10   10     Cl   17  --   2.19038160E+02  1.73956639E+01  6.61164745E-02  7.86475008E+00
  11   11   11     Cl   17  --   2.37831526E+02  1.75222002E+01 -4.95744003E-02  7.82170990E+00
  12   12   12     Cl   17  --   2.36156707E+02  1.97914391E+01  6.77983921E-02  7.81824886E+00
  13   13   13     Cl   17  --   2.31398892E+02  1.73480714E+01 -7.34951680E-02  7.81476153E+00
  14   14   14     Cl   17  --   2.33139619E+02  1.73114821E+01 -1.43432876E-01  7.81664046E+00
  15   15   15     Cl   17  --   2.13261161E+02  1.74390446E+01  2.41020263E-01  7.81139825E+00
  16   16   16     Cl   17  --   2.14894285E+02  1.73054543E+01 -7.06053391E-02  7.85292531E+00
  17   17   17     Cl   17  --   2.18098849E+02  1.76709333E+01  3.34904422E-02  7.85910515E+00
  18   18   18     Cl   17  --   2.08495742E+02  1.75309540E+01 -8.09690904E-01  7.80458797E+00
  19   19   19     Cl   17  --   2.27193996E+02  1.85864570E+01 -2.83932266E-01  7.87103828E+00
  20   20   20     Cl   17  --   2.34764220E+02  1.74570448E+01  2.14415548E-01  7.81611403E+00
  21   21   21     Cl   17  --   2.12312008E+02  1.79476241E+01 -2.81261069E-01  7.80686691E+00
  22   22   22     Cl   17  --   2.14211907E+02  1.78275490E+01  3.09948767E-01  7.81042210E+00
  23   23   23     Cl   17  --   2.14495510E+02  1.74169212E+01  5.68688290E-01  7.80893309E+00
  24   24   24     Cl   17  --   2.25237430E+02  1.73731985E+01  1.01467045E+00  7.85001287E+00
  25   25   25     Cl   17  --   2.12699866E+02  1.70705103E+01  1.09697715E-02  7.80472404E+00
  26   26   26     Cl   17  --   2.18896443E+02  1.80469175E+01  2.83182869E-02  7.86858277E+00
  27   27   27     Cl   17  --   2.33738706E+02  1.83799456E+01 -1.19554642E-01  7.81501822E+00
  28   28   28     Cl   17  --   2.33774806E+02  1.75766329E+01  3.74504845E-02  7.81554660E+00
  29   29   29     Cl   17  --   2.33648242E+02  1.73918481E+01 -6.05119396E-02  7.81624165E+00
  30   30   30     Cl   17  --   2.10270842E+02  1.76677848E+01  6.14802251E-02  7.80562827E+00
  31   31   31     Cl   17  --   2.34362292E+02  1.74019459E+01  1.99433178E-01  7.81723743E+00
  32   32   32     Cl   17  --   2.14015164E+02  1.87991149E+01 -8.59974069E-02  7.81074005E+00
  33   33   33     Cl   17  --   2.26143991E+02  1.83670639E+01  6.60412844E-02  7.85900250E+00
  34   34   34     As   33  --   2.84013930E+02  3.59721589E+01  6.49517561E-02  1.72530006E+01
  35   35   35     As   33  --   3.25633112E+02  3.47555515E+01 -4.25400697E-01  1.72209541E+01
  36   36   36     As   33  --   2.88936921E+02  3.51258778E+01 -5.27154329E-01  1.71828431E+01
  37   37   37     As   33  --   3.06857443E+02  3.38176766E+01  2.34324062E-01  1.72299334E+01
  38   38   38     As   33  --   3.20741518E+02  3.50871767E+01  1.63676680E-03  1.72169045E+01
  39   39   39     As   33  --   3.16080079E+02  3.49145295E+01 -1.72250645E-01  1.72233679E+01
  40   40   40     Ba   56  --   1.76851433E+02  5.27065372E+01 -8.16465887E-02  8.37034637E+00
  41   41   41     Ba   56  --   1.81717449E+02  5.20321725E+01  3.16035548E-02  8.35805430E+00
  42   42   42     Ba   56  --   1.95239141E+02  5.22887197E+01 -1.62322218E-01  8.33994173E+00
  43   43   43     Ba   56  --   1.81289273E+02  5.81934694E+01 -4.38681996E-01  8.47454483E+00
  44   44   44     Ba   56  --   1.80294338E+02  7.79245958E+01  1.00513880E-01  8.36397712E+00
  45   45   45     Ba   56  --   1.76807681E+02  5.26591376E+01 -2.79687613E-02  8.37080585E+00
  46   46   46     Ba   56  --   1.82046570E+02  5.25500540E+01  2.02654159E-01  8.43112219E+00
  47   47   47     Ba   56  --   1.83354872E+02  5.17272463E+01 -3.61157912E-01  8.41641806E+00
  48   48   48     Ba   56  --   1.80839125E+02  7.47625967E+01 -7.35518501E-02  8.36298654E+00
  49   49   49     Ba   56  --   1.78394471E+02  5.18542298E+01 -7.69538192E-04  8.36577114E+00
  50   50   50     Ba   56  --   1.90097340E+02  5.33805863E+01  4.45429146E-01  8.35442901E+00
  51   51   51     Ba   56  --   1.82694001E+02  5.23265142E+01  4.45187264E-01  8.46300143E+00
------------------------------------------------------------------------------------------------
  Sum                            9.77624512E+03  1.39686378E+03  2.19663177E-12  3.95999996E+02
```

The error bar is the root of the sum of the squares of the two changes in each element's mean. It covers the settings and the choice between these two functionals, and not the choice of how to divide space.

| Element | First run (e) | Lighter settings (e) | HSE06 (e) | ± |
| --- | --- | --- | --- | --- |
| Ba | +1.601 | +1.604 | +1.611 | 0.007 |
| Mg | +1.573 | +1.572 | +1.553 | 0.019 |
| Be | +1.516 | +1.510 | +1.484 | 0.026 |
| As | -2.250 | -2.250 | -2.221 | 0.029 |
| Cl | -0.823 | -0.824 | -0.827 | 0.003 |

Hirshfeld's rule divides space otherwise. It shares the density at each point among the atoms in proportion to their free, neutral densities, and usually gives smaller charges. Here it was applied to the smooth valence density of the first run.

```
* Integrated atomic properties
# Integrable properties 1 to 4
# Id   cp   ncp   Name  Z   mult     Volume            Pop             Lap          electrons
  1    1    1      Be   4   --   9.10559889E+01  3.97120513E+00  9.53787477E-01  2.02027382E+00
  2    2    2      Be   4   --   9.34604399E+01  3.97121964E+00  9.54171673E-01  2.02216774E+00
  3    3    3      Mg   12  --   1.46645510E+02  1.17125947E+01  1.32494509E+00  1.80539600E+00
  4    4    4      Mg   12  --   1.45395693E+02  1.16755829E+01  1.28345629E+00  1.81635701E+00
  5    5    5      Mg   12  --   1.32790989E+02  1.16731688E+01  1.24248243E+00  1.83047952E+00
  6    6    6      Mg   12  --   1.47328351E+02  1.17406830E+01  1.22610618E+00  1.80670880E+00
  7    7    7      Mg   12  --   1.52606369E+02  1.19146674E+01  1.25496584E+00  1.80601684E+00
  8    8    8      Mg   12  --   1.45410809E+02  1.17143349E+01  1.32762114E+00  1.83244477E+00
  9    9    9      Mg   12  --   1.40246589E+02  1.16556427E+01  1.25075670E+00  1.80287010E+00
  10   10   10     Cl   17  --   1.48897671E+02  1.71012778E+01 -1.62478749E+00  7.13345405E+00
  11   11   11     Cl   17  --   1.61790876E+02  1.68581667E+01 -1.46276436E+00  7.21615416E+00
  12   12   12     Cl   17  --   1.55485590E+02  1.71882614E+01 -1.57375033E+00  7.18002672E+00
  13   13   13     Cl   17  --   1.52100468E+02  1.69111903E+01 -1.57630255E+00  7.17674195E+00
  14   14   14     Cl   17  --   1.54395421E+02  1.74130108E+01 -1.57345642E+00  7.17999254E+00
  15   15   15     Cl   17  --   1.47446399E+02  1.73585102E+01 -1.58652053E+00  7.17248473E+00
  16   16   16     Cl   17  --   1.47280804E+02  1.68701240E+01 -1.61518561E+00  7.11623234E+00
  17   17   17     Cl   17  --   1.49079529E+02  1.68364547E+01 -1.60546818E+00  7.12459878E+00
  18   18   18     Cl   17  --   1.46334468E+02  1.71779895E+01 -1.55299856E+00  7.17969634E+00
  19   19   19     Cl   17  --   1.49350225E+02  1.70899003E+01 -1.66691893E+00  7.09478042E+00
  20   20   20     Cl   17  --   1.53133118E+02  1.71493432E+01 -1.58396898E+00  7.17579036E+00
  21   21   21     Cl   17  --   1.47713657E+02  1.70460259E+01 -1.54981706E+00  7.18117916E+00
  22   22   22     Cl   17  --   1.49775655E+02  1.67926164E+01 -1.53786358E+00  7.18615056E+00
  23   23   23     Cl   17  --   1.48762346E+02  1.70195159E+01 -1.56300267E+00  7.17796137E+00
  24   24   24     Cl   17  --   1.52891034E+02  1.68857662E+01 -1.53663310E+00  7.12909414E+00
  25   25   25     Cl   17  --   1.45673395E+02  1.72288521E+01 -1.60202079E+00  7.16102257E+00
  26   26   26     Cl   17  --   1.46256381E+02  1.70739611E+01 -1.70584603E+00  7.09251903E+00
  27   27   27     Cl   17  --   1.52896118E+02  1.68951905E+01 -1.57905783E+00  7.17544281E+00
  28   28   28     Cl   17  --   1.52918330E+02  1.78207631E+01 -1.58749562E+00  7.17634233E+00
  29   29   29     Cl   17  --   1.54248579E+02  1.68665501E+01 -1.57849710E+00  7.17551134E+00
  30   30   30     Cl   17  --   1.44863971E+02  1.87995902E+01 -1.62035781E+00  7.16194403E+00
  31   31   31     Cl   17  --   1.55079662E+02  1.69077142E+01 -1.56920258E+00  7.17988761E+00
  32   32   32     Cl   17  --   1.47344466E+02  1.68981042E+01 -1.57398495E+00  7.17422625E+00
  33   33   33     Cl   17  --   1.53697032E+02  1.78748273E+01 -1.55845672E+00  7.13760530E+00
  34   34   34     As   33  --   1.60546141E+02  3.37752167E+01 -1.62842751E+00  1.52189017E+01
  35   35   35     As   33  --   1.76665000E+02  4.34209366E+01 -1.54235491E+00  1.52614763E+01
  36   36   36     As   33  --   1.66458078E+02  3.26655315E+01 -1.55399428E+00  1.52433924E+01
  37   37   37     As   33  --   1.72859597E+02  3.22339771E+01 -1.58912156E+00  1.51595251E+01
  38   38   38     As   33  --   1.79093413E+02  3.31154294E+01 -1.42941699E+00  1.52538994E+01
  39   39   39     As   33  --   1.75544024E+02  3.27787121E+01 -1.61753980E+00  1.51690340E+01
  40   40   40     Ba   56  --   3.29634673E+02  5.40310568E+01  3.23518457E+00  9.66912489E+00
  41   41   41     Ba   56  --   3.40488995E+02  5.44219008E+01  3.22509241E+00  9.65227032E+00
  42   42   42     Ba   56  --   3.48795637E+02  5.37150489E+01  3.08390104E+00  9.62281088E+00
  43   43   43     Ba   56  --   3.00752802E+02  1.59439118E+02  2.59301174E+00  9.71988152E+00
  44   44   44     Ba   56  --   3.41043574E+02  5.40487682E+01  3.20062386E+00  9.65389392E+00
  45   45   45     Ba   56  --   3.29978276E+02  5.42035806E+01  3.22929491E+00  9.66776690E+00
  46   46   46     Ba   56  --   3.06569463E+02  5.36512650E+01  2.86639560E+00  9.71449204E+00
  47   47   47     Ba   56  --   3.12803103E+02  5.41578016E+01  2.88453654E+00  9.70211357E+00
  48   48   48     Ba   56  --   3.42250408E+02  5.38254974E+01  3.20142436E+00  9.65287204E+00
  49   49   49     Ba   56  --   3.32825066E+02  5.36297370E+01  3.24034029E+00  9.67106767E+00
  50   50   50     Ba   56  --   3.33498826E+02  5.39527336E+01  3.10604282E+00  9.64640276E+00
  51   51   51     Ba   56  --   3.14082107E+02  5.40263016E+01  2.66107188E+00  9.71952041E+00
------------------------------------------------------------------------------------------------
  Sum                            9.77624512E+03  1.46318542E+03 -2.75912182E-10  3.95999999E+02
```

critic2 took 39.3 s, reading the grids included, with 16 threads (AMD EPYC).

| Element | Valence | Mean N | Hirshfeld charge (e) | Bader charge (e) |
| --- | --- | --- | --- | --- |
| Ba | 10 | 9.674 | +0.326 | +1.601 |
| Mg | 2 | 1.814 | +0.186 | +1.573 |
| Be | 2 | 2.021 | -0.021 | +1.516 |
| As | 15 | 15.218 | -0.218 | -2.250 |
| Cl | 7 | 7.161 | -0.161 | -0.823 |

The nominal charges are oxidation states that were assumed with the composition, and not calculated, so they need not be this structure's. Against them the mean Bader charges are Ba +1.60 for +2 (80%), Mg +1.57 for +2 (79%), Be +1.52 for +2 (76%), As -2.25 for -3 (75%) and Cl -0.82 for -1 (82%).

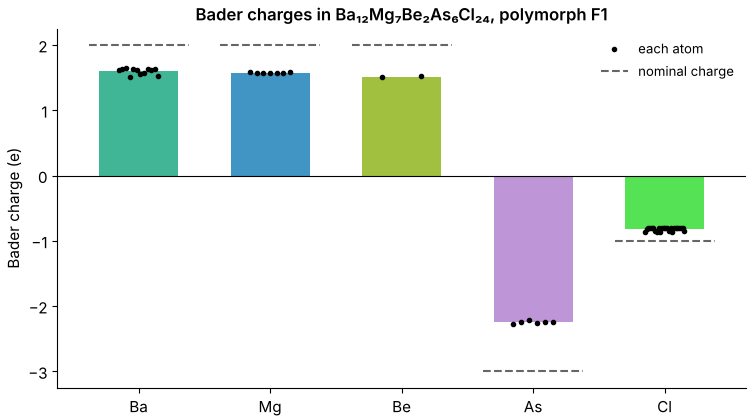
The Bader charge of each atom (dots) and each element's mean (bars), with the assumed nominal charges (dashed).

Neighbours are pairs with no third atom in the sphere that they span, and within 1.2 times either atom's nearest distance, with each distance scaled by the two covalent radii. A contact with under a fifth of the density of the densest one between the same elements is left out, as is one whose line dips twice. Along each pair's straight line the density of all electrons was interpolated, and its least value found. That lies close to the bond critical point of an unbent bond. It is low where closed shells touch, and higher where electrons are shared. Its place divides the distance into two radii.

| Pair | Distance (Å) | In the cell | Least density (e/Å³) | First radius (Å) | Second radius (Å) |
| --- | --- | --- | --- | --- | --- |
| Be2–As3 | 2.156 | 1 | 0.408 | 0.65 | 1.51 |
| Be1–As6 | 2.206 | 1 | 0.362 | 0.66 | 1.54 |
| Be2–As4 | 2.207 | 1 | 0.361 | 0.66 | 1.54 |
| Be1–As1 | 2.224 | 1 | 0.359 | 0.67 | 1.56 |
| Be1–As4 | 2.251 | 1 | 0.348 | 0.68 | 1.58 |
| Be2–As6 | 2.274 | 1 | 0.332 | 0.66 | 1.61 |
| Be1–Be2 | 2.239 | 1 | 0.273 | 1.14 | 1.10 |
| Mg4–Cl10 | 2.349 | 1 | 0.252 | 0.92 | 1.43 |
| Mg1–Cl15 | 2.357 | 1 | 0.251 | 0.92 | 1.44 |
| Mg3–Cl8 | 2.389 | 1 | 0.229 | 0.93 | 1.46 |
| Mg7–Cl7 | 2.394 | 1 | 0.227 | 0.93 | 1.46 |
| Mg6–Cl24 | 2.395 | 1 | 0.229 | 0.93 | 1.46 |
| Mg5–Cl17 | 2.399 | 1 | 0.224 | 0.94 | 1.46 |
| Mg2–Cl1 | 2.479 | 1 | 0.187 | 0.97 | 1.51 |
| Mg2–As5 | 2.569 | 1 | 0.220 | 0.98 | 1.59 |
| Mg2–As2 | 2.571 | 1 | 0.225 | 0.95 | 1.62 |
| Mg5–As3 | 2.571 | 1 | 0.224 | 0.95 | 1.62 |
| Mg6–As3 | 2.582 | 1 | 0.217 | 0.96 | 1.63 |
| Mg3–As4 | 2.606 | 1 | 0.211 | 0.96 | 1.64 |
| Mg5–As2 | 2.614 | 1 | 0.211 | 0.97 | 1.65 |
| Mg3–As5 | 2.617 | 1 | 0.219 | 0.97 | 1.65 |
| Mg1–As5 | 2.621 | 1 | 0.198 | 0.97 | 1.65 |
| Mg7–As3 | 2.628 | 1 | 0.196 | 0.97 | 1.66 |
| Mg4–As5 | 2.636 | 1 | 0.202 | 0.98 | 1.66 |
| Mg6–As2 | 2.636 | 1 | 0.202 | 0.98 | 1.66 |
| Mg6–As5 | 2.636 | 1 | 0.196 | 0.98 | 1.66 |
| Mg7–As6 | 2.647 | 1 | 0.199 | 0.98 | 1.67 |
| Mg7–As2 | 2.657 | 1 | 0.191 | 0.98 | 1.67 |
| Mg4–As1 | 2.660 | 1 | 0.192 | 0.98 | 1.68 |
| Mg1–As2 | 2.672 | 1 | 0.191 | 0.99 | 1.68 |
| Mg1–As1 | 2.676 | 1 | 0.186 | 0.99 | 1.69 |
| Mg4–As4 | 2.677 | 1 | 0.187 | 0.99 | 1.69 |
| Mg2–As1 | 2.715 | 1 | 0.165 | 1.00 | 1.71 |
| Mg5–As6 | 2.723 | 1 | 0.170 | 1.01 | 1.72 |
| Mg3–As1 | 2.731 | 1 | 0.162 | 1.01 | 1.72 |
| Ba4–Cl16 | 2.984 | 1 | 0.199 | 1.52 | 1.46 |
| Ba12–Cl21 | 3.008 | 1 | 0.189 | 1.53 | 1.47 |
| Ba4–Cl6 | 3.028 | 1 | 0.181 | 1.51 | 1.51 |
| Ba12–Cl2 | 3.035 | 1 | 0.179 | 1.52 | 1.52 |
| Ba12–Cl23 | 3.059 | 1 | 0.170 | 1.53 | 1.53 |
| Ba8–Cl21 | 3.061 | 1 | 0.167 | 1.53 | 1.53 |
| Ba6–Cl11 | 3.079 | 1 | 0.162 | 1.54 | 1.54 |
| Ba1–Cl19 | 3.093 | 1 | 0.157 | 1.55 | 1.55 |
| Ba2–Cl16 | 3.093 | 1 | 0.156 | 1.55 | 1.55 |
| Ba5–Cl9 | 3.095 | 1 | 0.157 | 1.55 | 1.55 |
| Ba1–Cl21 | 3.098 | 1 | 0.154 | 1.55 | 1.55 |
| Ba2–Cl22 | 3.098 | 1 | 0.156 | 1.55 | 1.55 |
| Ba6–Cl4 | 3.099 | 1 | 0.156 | 1.55 | 1.55 |
| Ba7–Cl14 | 3.100 | 1 | 0.155 | 1.55 | 1.55 |
| Ba8–Cl12 | 3.102 | 1 | 0.155 | 1.55 | 1.55 |
| Ba7–Cl16 | 3.104 | 1 | 0.152 | 1.55 | 1.55 |
| Ba1–Cl12 | 3.105 | 1 | 0.154 | 1.55 | 1.55 |
| Ba10–Cl2 | 3.108 | 1 | 0.155 | 1.55 | 1.55 |
| Ba1–Cl23 | 3.111 | 1 | 0.152 | 1.56 | 1.56 |
| Ba6–Cl6 | 3.111 | 1 | 0.152 | 1.56 | 1.56 |
| Ba9–Cl12 | 3.112 | 1 | 0.151 | 1.56 | 1.56 |
| Ba2–Cl18 | 3.115 | 1 | 0.150 | 1.56 | 1.56 |
| Ba10–Cl20 | 3.119 | 1 | 0.149 | 1.56 | 1.56 |
| Ba8–Cl13 | 3.122 | 1 | 0.149 | 1.56 | 1.56 |
| Ba10–Cl21 | 3.123 | 1 | 0.146 | 1.56 | 1.56 |
| Ba6–Cl9 | 3.127 | 1 | 0.147 | 1.56 | 1.56 |
| Ba2–Cl3 | 3.128 | 1 | 0.147 | 1.56 | 1.56 |
| Ba1–Cl18 | 3.129 | 1 | 0.146 | 1.56 | 1.56 |
| Ba6–Cl16 | 3.130 | 1 | 0.144 | 1.56 | 1.56 |
| Ba9–Cl19 | 3.130 | 1 | 0.145 | 1.56 | 1.56 |
| Ba9–Cl5 | 3.132 | 1 | 0.145 | 1.57 | 1.57 |
| Ba11–Cl14 | 3.132 | 1 | 0.146 | 1.57 | 1.57 |
| Ba7–Cl9 | 3.138 | 1 | 0.143 | 1.57 | 1.57 |
| Ba10–Cl5 | 3.138 | 1 | 0.143 | 1.57 | 1.57 |
| Ba9–Cl13 | 3.143 | 1 | 0.143 | 1.57 | 1.57 |
| Ba2–Cl8 | 3.144 | 1 | 0.140 | 1.57 | 1.57 |
| Ba8–Cl15 | 3.144 | 1 | 0.144 | 1.57 | 1.57 |
| Ba5–Cl5 | 3.147 | 1 | 0.141 | 1.57 | 1.57 |
| Ba5–Cl14 | 3.151 | 1 | 0.140 | 1.58 | 1.58 |
| Ba8–Cl23 | 3.151 | 1 | 0.140 | 1.58 | 1.58 |
| Ba4–Cl1 | 3.152 | 1 | 0.141 | 1.58 | 1.58 |
| Ba5–Cl4 | 3.154 | 1 | 0.138 | 1.58 | 1.58 |
| Ba7–Cl6 | 3.155 | 1 | 0.138 | 1.58 | 1.58 |
| Ba7–Cl24 | 3.157 | 1 | 0.140 | 1.58 | 1.58 |
| Ba10–Cl4 | 3.164 | 1 | 0.136 | 1.58 | 1.58 |
| Ba5–Cl11 | 3.166 | 1 | 0.135 | 1.58 | 1.58 |
| Ba11–Cl9 | 3.167 | 1 | 0.136 | 1.58 | 1.58 |
| Ba3–Cl2 | 3.170 | 1 | 0.136 | 1.58 | 1.58 |
| Ba4–Cl17 | 3.175 | 1 | 0.132 | 1.59 | 1.59 |
| Ba6–Cl18 | 3.177 | 1 | 0.132 | 1.59 | 1.59 |
| Ba5–Cl3 | 3.178 | 1 | 0.132 | 1.59 | 1.59 |
| Ba5–Cl20 | 3.179 | 1 | 0.132 | 1.59 | 1.59 |
| Ba10–Cl11 | 3.180 | 1 | 0.131 | 1.59 | 1.59 |
| Ba11–Cl22 | 3.182 | 1 | 0.131 | 1.59 | 1.59 |
| Ba6–Cl14 | 3.183 | 1 | 0.130 | 1.59 | 1.59 |
| Ba10–Cl23 | 3.184 | 1 | 0.130 | 1.59 | 1.59 |
| Ba9–Cl20 | 3.185 | 1 | 0.130 | 1.59 | 1.59 |
| Ba3–Cl20 | 3.187 | 1 | 0.129 | 1.59 | 1.59 |
| Ba12–Cl7 | 3.190 | 1 | 0.130 | 1.59 | 1.59 |
| Ba2–Cl19 | 3.192 | 1 | 0.128 | 1.60 | 1.60 |
| Ba9–Cl18 | 3.196 | 1 | 0.127 | 1.60 | 1.60 |
| Ba1–Cl4 | 3.197 | 1 | 0.127 | 1.60 | 1.60 |
| Ba1–Cl13 | 3.198 | 1 | 0.127 | 1.60 | 1.60 |
| Ba2–Cl6 | 3.198 | 1 | 0.126 | 1.60 | 1.60 |
| Ba9–Cl3 | 3.199 | 1 | 0.127 | 1.60 | 1.60 |
| Ba10–Cl7 | 3.199 | 1 | 0.125 | 1.60 | 1.60 |
| Ba1–Cl11 | 3.204 | 1 | 0.124 | 1.60 | 1.60 |
| Ba5–Cl22 | 3.211 | 1 | 0.123 | 1.61 | 1.61 |
| Ba6–Cl19 | 3.212 | 1 | 0.122 | 1.61 | 1.61 |
| Ba11–Cl3 | 3.220 | 1 | 0.121 | 1.61 | 1.61 |
| Ba3–Cl13 | 3.224 | 1 | 0.121 | 1.61 | 1.61 |
| Ba9–Cl22 | 3.226 | 1 | 0.120 | 1.61 | 1.61 |
| Ba3–Cl12 | 3.246 | 1 | 0.115 | 1.62 | 1.62 |
| Ba3–Cl5 | 3.284 | 1 | 0.105 | 1.64 | 1.64 |
| Ba12–Cl10 | 3.284 | 1 | 0.106 | 1.64 | 1.64 |
| Ba11–Cl1 | 3.354 | 1 | 0.093 | 1.68 | 1.68 |
| Ba3–Cl15 | 3.373 | 1 | 0.088 | 1.69 | 1.69 |
| Ba4–Cl8 | 3.383 | 1 | 0.088 | 1.69 | 1.69 |
| Ba3–Cl7 | 3.419 | 1 | 0.077 | 1.71 | 1.71 |
| Ba7–Cl17 | 3.419 | 1 | 0.080 | 1.71 | 1.71 |
| Ba11–Cl24 | 3.435 | 1 | 0.077 | 1.72 | 1.72 |
| Ba2–Cl1 | 3.442 | 1 | 0.073 | 1.72 | 1.72 |
| Ba11–Cl8 | 3.466 | 1 | 0.071 | 1.73 | 1.73 |
| Ba8–Cl10 | 3.479 | 1 | 0.070 | 1.74 | 1.74 |
| Ba11–Cl17 | 3.495 | 1 | 0.066 | 1.75 | 1.75 |
| Ba3–Cl10 | 3.729 | 1 | 0.041 | 1.86 | 1.86 |
| Mg7–Be2 | 2.796 | 1 | 0.132 | 1.09 | 1.71 |
| Mg3–Be1 | 2.824 | 1 | 0.129 | 1.10 | 1.72 |
| Mg5–Mg7 | 3.090 | 1 | 0.102 | 1.79 | 1.30 |
| Mg3–Mg4 | 3.098 | 1 | 0.110 | 1.83 | 1.27 |
| Mg1–Mg3 | 3.099 | 1 | 0.101 | 1.27 | 1.83 |
| Mg6–Mg7 | 3.126 | 1 | 0.103 | 1.84 | 1.28 |
| Mg2–Mg4 | 3.145 | 1 | 0.100 | 1.29 | 1.86 |
| Mg1–Mg2 | 3.171 | 1 | 0.101 | 1.84 | 1.33 |
| Ba12–As3 | 3.289 | 1 | 0.153 | 1.61 | 1.68 |
| Ba4–As1 | 3.332 | 1 | 0.144 | 1.63 | 1.70 |
| Ba7–As3 | 3.396 | 1 | 0.130 | 1.66 | 1.73 |
| Ba8–As1 | 3.512 | 1 | 0.102 | 1.69 | 1.83 |
| Ba12–As6 | 3.563 | 1 | 0.087 | 1.75 | 1.82 |
| Ba7–As4 | 3.650 | 1 | 0.078 | 1.75 | 1.90 |
| Ba8–As6 | 3.716 | 1 | 0.072 | 1.78 | 1.93 |
| Ba4–As4 | 3.728 | 1 | 0.067 | 1.79 | 1.94 |
| Ba11–As2 | 3.835 | 1 | 0.059 | 1.84 | 1.99 |
| Ba3–As5 | 3.886 | 1 | 0.053 | 1.83 | 2.06 |
| Ba4–Be1 | 3.239 | 1 | 0.078 | 1.81 | 1.43 |
| Ba12–Be2 | 3.562 | 1 | 0.066 | 1.85 | 1.71 |
| Ba8–Be1 | 3.592 | 1 | 0.056 | 1.87 | 1.72 |
| Ba7–Be2 | 3.594 | 1 | 0.066 | 1.83 | 1.76 |
| Ba4–Mg3 | 3.749 | 1 | 0.047 | 1.99 | 1.76 |
| Ba12–Mg7 | 3.762 | 1 | 0.051 | 1.96 | 1.81 |
| Ba12–Mg5 | 3.879 | 1 | 0.051 | 1.98 | 1.90 |
| Ba4–Mg4 | 4.018 | 1 | 0.045 | 2.01 | 2.01 |
| Ba11–Mg2 | 4.116 | 1 | 0.033 | 2.06 | 2.06 |

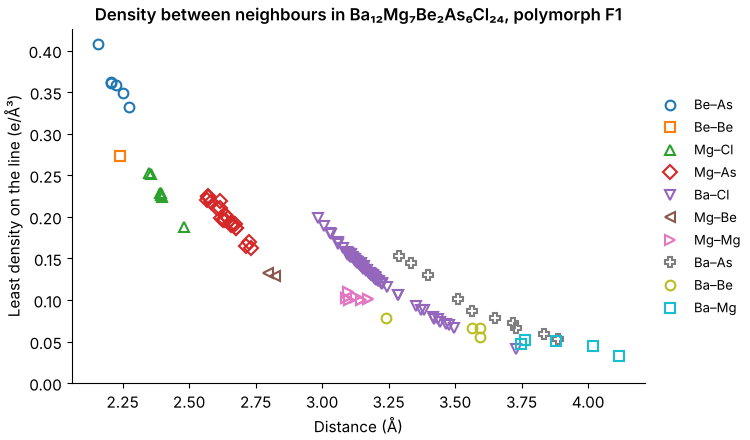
The least electron density on the straight line between each pair of neighbours, against their distance.

This is the density in e/Å³ along the densest contact of each pair of elements, against the share of the way from the first atom to the second.

| Share | Be–As, 2.16 Å | Be–Be, 2.24 Å | Mg–Cl, 2.35 Å | Mg–As, 2.57 Å | Ba–Cl, 2.98 Å | Mg–Be, 2.80 Å | Mg–Mg, 3.10 Å | Ba–As, 3.29 Å | Ba–Be, 3.24 Å | Ba–Mg, 3.76 Å |
| --- | --- | --- | --- | --- | --- | --- | --- | --- | --- | --- |
| 0.15 | 2.56 | 2.17 | 11.5 | 8.59 | 17.4 | 6.33 | 4.18 | 11.1 | 12 | 5.86 |
| 0.20 | 0.827 | 0.665 | 4 | 2.66 | 4.55 | 1.76 | 1.03 | 3.07 | 3.26 | 2.02 |
| 0.25 | 0.46 | 0.347 | 1.38 | 0.863 | 2.07 | 0.531 | 0.305 | 1.55 | 1.64 | 1.03 |
| 0.30 | 0.408 | 0.286 | 0.539 | 0.356 | 1.22 | 0.215 | 0.147 | 0.866 | 0.921 | 0.492 |
| 0.35 | 0.429 | 0.277 | 0.292 | 0.234 | 0.704 | 0.142 | 0.116 | 0.462 | 0.489 | 0.223 |
| 0.40 | 0.469 | 0.276 | 0.254 | 0.232 | 0.4 | 0.132 | 0.111 | 0.256 | 0.254 | 0.107 |
| 0.45 | 0.523 | 0.274 | 0.303 | 0.271 | 0.248 | 0.139 | 0.111 | 0.17 | 0.14 | 0.0645 |
| 0.50 | 0.597 | 0.273 | 0.408 | 0.333 | 0.199 | 0.151 | 0.111 | 0.154 | 0.0921 | 0.0523 |
| 0.55 | 0.695 | 0.273 | 0.571 | 0.419 | 0.226 | 0.166 | 0.11 | 0.182 | 0.0785 | 0.0525 |
| 0.60 | 0.832 | 0.274 | 0.808 | 0.542 | 0.325 | 0.183 | 0.11 | 0.245 | 0.0826 | 0.0575 |
| 0.65 | 1.1 | 0.276 | 1.13 | 0.702 | 0.519 | 0.202 | 0.114 | 0.35 | 0.0961 | 0.0645 |
| 0.70 | 1.82 | 0.285 | 1.54 | 0.999 | 0.847 | 0.221 | 0.145 | 0.515 | 0.115 | 0.0754 |
| 0.75 | 4.21 | 0.347 | 1.95 | 1.85 | 1.33 | 0.241 | 0.303 | 0.796 | 0.134 | 0.114 |
| 0.80 | 12.6 | 0.669 | 2.55 | 5.33 | 1.88 | 0.321 | 1.03 | 1.65 | 0.168 | 0.338 |
| 0.85 | 39.3 | 2.18 | 7.08 | 20.6 | 2.81 | 0.845 | 4.18 | 6.56 | 0.392 | 1.68 |

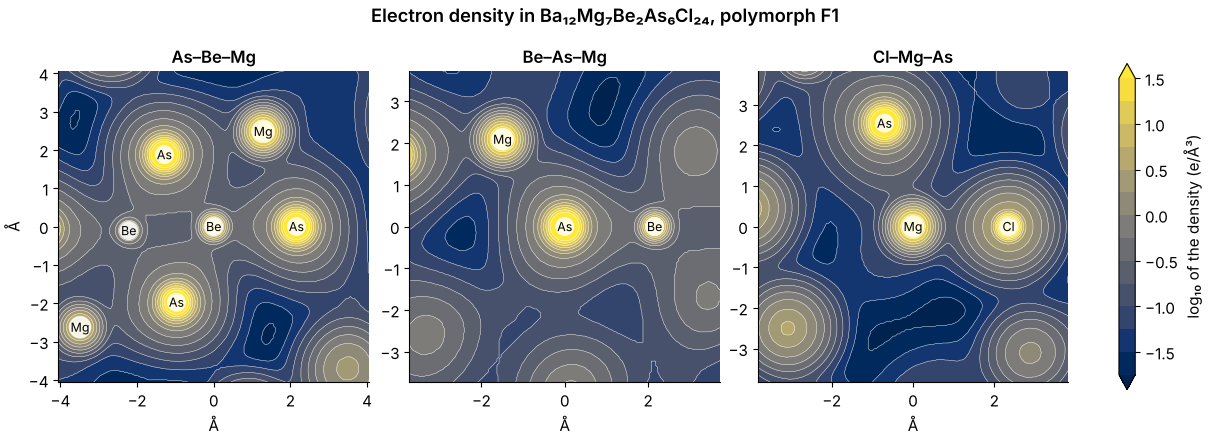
The density of all electrons in planes through As–Be–Mg, Be–As–Mg and Cl–Mg–As, with contours a quarter of a decade apart. Atoms within 0.35 Å of a plane are labelled.

The electron localisation function, ELF, is near 1 where electrons pair, 0.5 in a uniform gas, and near 0 between closed shells. It was found from the smooth valence orbitals on a grid of 48×70×108 points, so it is only qualitative near a nucleus, and means nothing inside the cores. These are its values along the same lines.

| Share | Be–As | Be–Be | Mg–Cl | Mg–As | Ba–Cl | Mg–Be | Mg–Mg | Ba–As | Ba–Be | Ba–Mg |
| --- | --- | --- | --- | --- | --- | --- | --- | --- | --- | --- |
| 0.25 | 0.64 | 0.27 | 0.21 | 0.44 | 0.90 | 0.06 | 0.09 | 0.89 | 0.90 | 0.89 |
| 0.30 | 0.79 | 0.39 | 0.41 | 0.66 | 0.89 | 0.12 | 0.17 | 0.85 | 0.87 | 0.78 |
| 0.35 | 0.85 | 0.47 | 0.58 | 0.78 | 0.81 | 0.20 | 0.24 | 0.67 | 0.76 | 0.46 |
| 0.40 | 0.87 | 0.53 | 0.71 | 0.84 | 0.55 | 0.27 | 0.29 | 0.33 | 0.48 | 0.12 |
| 0.45 | 0.85 | 0.56 | 0.79 | 0.86 | 0.20 | 0.32 | 0.31 | 0.14 | 0.17 | 0.04 |
| 0.50 | 0.82 | 0.57 | 0.83 | 0.86 | 0.11 | 0.36 | 0.32 | 0.18 | 0.07 | 0.04 |
| 0.55 | 0.80 | 0.56 | 0.86 | 0.83 | 0.25 | 0.40 | 0.32 | 0.42 | 0.07 | 0.06 |
| 0.60 | 0.77 | 0.53 | 0.88 | 0.80 | 0.58 | 0.42 | 0.30 | 0.66 | 0.12 | 0.08 |
| 0.65 | 0.73 | 0.48 | 0.88 | 0.78 | 0.80 | 0.43 | 0.26 | 0.72 | 0.19 | 0.10 |
| 0.70 | 0.65 | 0.40 | 0.87 | 0.74 | 0.86 | 0.41 | 0.19 | 0.72 | 0.21 | 0.09 |
| 0.75 | 0.54 | 0.28 | 0.83 | 0.66 | 0.88 | 0.34 | 0.10 | 0.71 | 0.17 | 0.07 |

| Pair | Mean ELF where the density is least |
| --- | --- |
| Be–As | 0.71 |
| Be–Be | 0.57 |
| Mg–Cl | 0.67 |
| Mg–As | 0.74 |
| Ba–Cl | 0.08 |
| Mg–Be | 0.26 |
| Mg–Mg | 0.28 |
| Ba–As | 0.10 |
| Ba–Be | 0.07 |
| Ba–Mg | 0.05 |

Only the outer shell of Mg and Be counts in this ELF, which raises it beside those elements even where a bond is ionic. A high value there doesn't show covalent bonding.

Its maxima above 0.6 that lie over 0.45 Å from every nucleus mark bonding pairs, lone pairs, or the closed outer shell of an anion or a cation. One this close to a heavy atom can lie inside its core. In a void with almost no density the function is unreliable. Those over 0.5 Å beyond the nearest atom's covalent radius aren't listed. This is the highest beside each site.

| Nearest site | ELF | Fractional position | Distance (Å) | Next nearest | Its distance (Å) |
| --- | --- | --- | --- | --- | --- |
| Ba7 | 0.92 | 0.583 0.314 0.259 | 0.83 | Cl14 | 2.68 |
| Ba8 | 0.92 | 0.188 0.057 0.769 | 0.83 | Cl12 | 2.60 |
| Ba11 | 0.91 | 0.083 0.600 0.213 | 0.84 | Cl9 | 2.63 |
| Ba3 | 0.91 | 0.771 0.743 0.750 | 0.86 | Cl2 | 2.76 |
| Ba12 | 0.91 | 0.604 0.300 0.648 | 0.83 | Cl23 | 2.81 |
| Ba2 | 0.91 | 0.604 0.900 0.139 | 0.82 | Cl22 | 2.67 |
| Ba10 | 0.91 | 0.146 0.514 0.833 | 0.82 | Cl20 | 2.69 |
| Ba9 | 0.91 | 0.146 0.814 0.935 | 0.81 | Cl12 | 2.69 |
| Ba4 | 0.91 | 0.938 0.086 0.389 | 0.87 | As4 | 2.86 |
| Ba6 | 0.91 | 0.229 0.243 0.111 | 0.84 | Cl6 | 2.67 |
| Ba5 | 0.91 | 0.604 0.557 0.093 | 0.83 | Cl14 | 2.67 |
| Ba1 | 0.91 | 0.646 0.129 0.870 | 0.83 | Cl23 | 2.61 |
| Cl24 | 0.90 | 0.604 0.657 0.287 | 0.77 | Mg6 | 2.85 |
| Cl1 | 0.90 | 0.750 0.843 0.333 | 0.77 | Mg2 | 2.77 |
| Cl8 | 0.90 | 0.271 0.800 0.315 | 0.80 | Ba11 | 2.68 |
| Cl15 | 0.90 | 0.188 0.729 0.750 | 0.78 | Mg1 | 2.92 |
| Cl7 | 0.89 | 0.333 0.500 0.731 | 0.81 | Ba10 | 2.41 |
| Cl10 | 0.89 | 0.708 0.000 0.713 | 0.77 | Mg4 | 2.76 |
| Cl23 | 0.89 | 0.333 0.286 0.806 | 0.80 | Ba10 | 2.40 |
| Cl17 | 0.89 | 0.083 0.400 0.315 | 0.76 | Ba11 | 2.80 |
| Cl13 | 0.89 | 0.833 0.986 0.861 | 0.80 | Ba1 | 2.40 |
| Cl6 | 0.89 | 0.396 0.086 0.222 | 0.80 | Ba2 | 2.41 |
| Cl9 | 0.89 | 0.917 0.386 0.157 | 0.79 | Ba6 | 2.34 |
| Cl14 | 0.89 | 0.292 0.386 0.167 | 0.78 | Ba6 | 2.41 |
| Cl21 | 0.89 | 0.000 0.271 0.815 | 0.77 | Ba10 | 2.39 |
| Cl12 | 0.89 | 0.479 0.986 0.861 | 0.78 | Ba1 | 2.35 |
| Cl16 | 0.89 | 0.750 0.100 0.213 | 0.78 | Ba2 | 2.36 |
| Cl2 | 0.89 | 0.979 0.557 0.685 | 0.77 | Cl15 | 3.09 |
| Cl22 | 0.89 | 0.938 0.757 0.093 | 0.75 | Ba9 | 2.48 |
| Cl5 | 0.89 | 0.812 0.671 0.880 | 0.82 | Ba3 | 2.48 |
| Cl18 | 0.89 | 0.312 0.986 0.028 | 0.79 | Ba9 | 2.41 |
| Cl20 | 0.89 | 0.458 0.614 0.935 | 0.76 | Ba5 | 2.42 |
| Cl3 | 0.89 | 0.292 0.771 0.093 | 0.80 | Ba9 | 2.43 |
| Cl11 | 0.89 | 0.458 0.300 0.963 | 0.78 | Ba1 | 2.44 |
| Cl4 | 0.89 | 0.792 0.386 0.991 | 0.79 | Ba5 | 2.39 |
| Cl19 | 0.88 | 0.812 0.014 0.083 | 0.78 | Ba2 | 2.43 |
| Mg5 | 0.88 | 0.812 0.400 0.491 | 1.20 | As3 | 1.40 |
| Mg6 | 0.87 | 0.333 0.614 0.444 | 1.30 | As2 | 1.41 |
| Be2 | 0.87 | 0.500 0.329 0.491 | 0.88 | As3 | 1.30 |
| Mg4 | 0.86 | 0.917 0.986 0.546 | 1.31 | As1 | 1.39 |
| Mg2 | 0.86 | 0.021 0.686 0.463 | 1.26 | As2 | 1.34 |
| Be1 | 0.86 | 0.208 0.043 0.528 | 0.88 | As1 | 1.34 |
| As1 | 0.84 | 0.167 0.857 0.565 | 1.30 | Mg1 | 1.39 |
| Mg3 | 0.84 | 0.500 0.000 0.426 | 1.32 | As4 | 1.40 |
| Mg1 | 0.83 | 0.167 0.671 0.546 | 1.32 | As2 | 1.45 |
| As5 | 0.83 | 0.438 0.757 0.574 | 1.32 | Mg1 | 1.34 |
| As6 | 0.83 | 0.229 0.357 0.593 | 1.36 | Mg7 | 1.40 |
| As4 | 0.82 | 0.667 0.157 0.398 | 1.28 | Be2 | 2.67 |
| As3 | 0.82 | 0.500 0.471 0.537 | 1.30 | Mg7 | 1.49 |
| Mg7 | 0.79 | 0.208 0.543 0.537 | 1.35 | As2 | 1.35 |

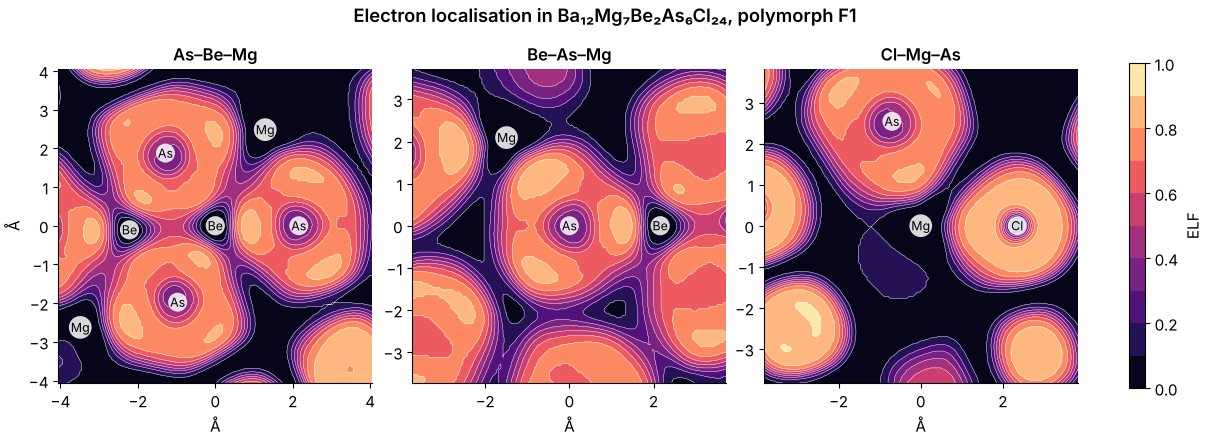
The electron localisation function of the valence electrons in planes through As–Be–Mg, Be–As–Mg and Cl–Mg–As. Atoms within 0.35 Å of a plane are labelled, and values inside their cores mean nothing. Any specks or ragged edges where the density is low are numerical noise.

VASP averages an electron's electrostatic energy in the smooth density over a small sphere round each nucleus. Between atoms of one element, a lower energy tends to bind the core electrons more tightly. It isn't a core level, which also feels exchange and correlation, and the true shape of the atom's own shells inside its sphere. So calculated core levels can split by more or less. These are VASP's values in eV, with the atoms in order of atomic number.

```
 average (electrostatic) potential at core
       1 -37.0771       2 -36.7705       3 -41.3652       4 -41.4862       5 -41.3422
       6 -41.3830       7 -41.2937       8 -41.0665       9 -41.4199      10-150.9581
      11-150.1561      12-150.5414      13-150.3860      14-150.4061      15-150.5708
      16-150.8195      17-150.9403      18-150.4008      19-150.9531      20-150.4242
      21-150.3684      22-150.3104      23-150.4702      24-150.6082      25-150.7622
      26-151.0279      27-150.4715      28-150.4632      29-150.5177      30-150.6116
      31-150.5304      32-150.4555      33-150.6039      34 -36.8699      35 -36.6484
      36 -36.4210      37 -36.8895      38 -36.5819      39 -36.8878      40 -89.4214
      41 -89.7693      42 -90.1762      43 -89.7624      44 -89.5399      45 -89.4636
      46 -89.6122      47 -89.6930      48 -89.5542      49 -89.4844      50 -90.2368
      51 -89.4786
```

| Site | Energy at the core (eV) | Below the element's mean (eV) | Madelung potential of the Bader charges (V) | Of the nominal charges (V) |
| --- | --- | --- | --- | --- |
| Ba1 | -89.421 | -0.26 | -12.99 | -15.81 |
| Ba2 | -89.769 | +0.09 | -12.64 | -15.07 |
| Ba3 | -90.176 | +0.49 | -12.60 | -15.46 |
| Ba4 | -89.762 | +0.08 | -9.55 | -12.29 |
| Ba5 | -89.540 | -0.14 | -13.00 | -15.78 |
| Ba6 | -89.464 | -0.22 | -12.88 | -15.58 |
| Ba7 | -89.612 | -0.07 | -11.36 | -14.34 |
| Ba8 | -89.693 | +0.01 | -11.44 | -14.44 |
| Ba9 | -89.554 | -0.13 | -13.05 | -15.88 |
| Ba10 | -89.484 | -0.20 | -12.87 | -15.73 |
| Ba11 | -90.237 | +0.55 | -11.93 | -14.36 |
| Ba12 | -89.479 | -0.20 | -10.62 | -14.00 |
| Mg1 | -41.365 | +0.03 | -13.29 | -17.76 |
| Mg2 | -41.486 | +0.15 | -13.39 | -17.83 |
| Mg3 | -41.342 | +0.01 | -11.56 | -15.17 |
| Mg4 | -41.383 | +0.05 | -12.86 | -16.98 |
| Mg5 | -41.294 | -0.04 | -14.05 | -18.83 |
| Mg6 | -41.066 | -0.27 | -13.70 | -18.40 |
| Mg7 | -41.420 | +0.08 | -12.69 | -17.05 |
| Be1 | -37.077 | +0.15 | -13.01 | -17.85 |
| Be2 | -36.770 | -0.15 | -13.74 | -18.96 |
| As1 | -36.870 | +0.15 | +22.02 | +28.25 |
| As2 | -36.648 | -0.07 | +20.37 | +25.89 |
| As3 | -36.421 | -0.30 | +20.66 | +26.75 |
| As4 | -36.889 | +0.17 | +21.75 | +28.34 |
| As5 | -36.582 | -0.13 | +20.43 | +26.03 |
| As6 | -36.888 | +0.17 | +21.20 | +27.47 |
| Cl1 | -150.958 | +0.38 | +8.22 | +10.07 |
| Cl2 | -150.156 | -0.42 | +5.88 | +7.02 |
| Cl3 | -150.541 | -0.03 | +5.72 | +7.35 |
| Cl4 | -150.386 | -0.19 | +5.63 | +7.17 |
| Cl5 | -150.406 | -0.17 | +5.47 | +6.84 |
| Cl6 | -150.571 | 0.00 | +6.37 | +8.43 |
| Cl7 | -150.820 | +0.25 | +7.61 | +8.88 |
| Cl8 | -150.940 | +0.37 | +8.40 | +10.37 |
| Cl9 | -150.401 | -0.17 | +5.57 | +7.33 |
| Cl10 | -150.953 | +0.38 | +8.27 | +9.83 |
| Cl11 | -150.424 | -0.15 | +5.69 | +7.24 |
| Cl12 | -150.368 | -0.20 | +5.46 | +7.00 |
| Cl13 | -150.310 | -0.26 | +5.31 | +6.76 |
| Cl14 | -150.470 | -0.10 | +5.78 | +7.55 |
| Cl15 | -150.608 | +0.03 | +6.84 | +8.01 |
| Cl16 | -150.762 | +0.19 | +6.31 | +8.39 |
| Cl17 | -151.028 | +0.45 | +8.21 | +9.89 |
| Cl18 | -150.471 | -0.10 | +5.72 | +7.34 |
| Cl19 | -150.463 | -0.11 | +5.69 | +7.30 |
| Cl20 | -150.518 | -0.06 | +5.55 | +6.94 |
| Cl21 | -150.612 | +0.04 | +6.17 | +7.92 |
| Cl22 | -150.530 | -0.04 | +5.68 | +7.31 |
| Cl23 | -150.456 | -0.12 | +6.22 | +7.99 |
| Cl24 | -150.604 | +0.03 | +7.31 | +8.83 |

The Madelung potentials are Ewald sums over point charges at the other nuclei. A higher one binds electrons more tightly, but it leaves out the atom's own charge and the shapes of its neighbours, so it need not follow small shifts. Their energy, E = ½ Σ qV, is -8.12 eV per atom with the Bader charges and -13.29 with the nominal ones.

## Elastic constants of Ba12Mg7Be2As6Cl24, polymorph F1

The elastic tensor says how hard the crystal is to deform in each way, and so whether it is mechanically stable, how stiff a polycrystal or a film of it would be, and how fast sound travels in it. It is found here by straining the cell a little, relaxing the atoms and reading the stress.

The values are for this polymorph's structure F1-1.

### The set-up

The calculations are in VASP, with the projector augmented-wave method, plane waves up to 600 eV and r²SCAN+rVV10. The cell has 51 atoms, and its k-mesh is 3×2×1, centred on Γ. There is no spin polarisation or spin–orbit coupling. Every distorted cell keeps that mesh and the same Fourier grids, of which the finer is 144×240×360, so that the errors of the grids cancel between cells. VASP calculates one fixed geometry at a time, which is called a point, and a quasi-Newton optimiser outside it moves the atoms between points, with a first guess at the curvatures that it corrects as it goes. The first point of a run starts from rough orbitals in PBE.

These settings move the minimum a little, so the cell was relaxed again, from where an earlier relaxation had ended, and then the atoms alone. The points' volumes were 1448.69, 1477.85, 1448.54, 1448.54 and 1448.54 Å³. The second is a deliberate change, which tests the stress against the energy. A soft crystal's stress depends strongly on where its atoms sit, so the limit on forces is 3 meV/Å, or 6 after eight points. VASP's input for the last of these points was:

```
ENCUT = 600
PREC = Normal
LASPH = True
GGA_COMPAT = False
LMAXMIX = 6
LREAL = False
ISIF = 2
ALGO = Normal
EDIFF = 2.55e-06
NELM = 100
NELMIN = 5
NBANDS = 244
ISMEAR = 0
SIGMA = 0.03
NGXF = 144
NGYF = 240
NGZF = 360
NGX = 48
NGY = 80
NGZ = 108
AMIX = 0.4
AMIX_MAG = 0.6
BMIX_MAG = 0.3
AMIN = 0.1
METAGGA = R2SCAN
LUSE_VDW = True
IVDW_NL = 2
BPARAM = 11.95
CPARAM = 0.0093
```

At the first point the electrons settled in these cycles, whose columns are the step, the energy in eV, its change, the change of the band energy, the number of evaluations, and the residuals of the orbitals and of the density:

```
DAV:   1    -0.703050897068E+03   -0.70305E+03   -0.12843E+01  2224   0.106E+01    0.397E+00
DAV:   2    -0.703078398568E+03   -0.27501E-01   -0.89936E-01  3104   0.389E+00    0.298E+00
DAV:   3    -0.703050250233E+03    0.28148E-01   -0.17019E-01  2944   0.115E+00    0.518E-01
DAV:   4    -0.703052608466E+03   -0.23582E-02   -0.40180E-02  2712   0.633E-01    0.322E-01
DAV:   5    -0.703052557652E+03    0.50814E-04   -0.35924E-03  3288   0.241E-01    0.236E-01
DAV:   6    -0.703052347490E+03    0.21016E-03   -0.11287E-03  2640   0.939E-02    0.889E-02
DAV:   7    -0.703052375706E+03   -0.28216E-04   -0.41584E-04  2856   0.592E-02    0.470E-02
DAV:   8    -0.703052366505E+03    0.92000E-05   -0.78382E-05  2848   0.305E-02    0.376E-02
DAV:   9    -0.703052354573E+03    0.11932E-04   -0.51090E-05  2616   0.199E-02    0.171E-02
DAV:  10    -0.703052351813E+03    0.27606E-05   -0.11632E-05  2040   0.152E-02    0.424E-03
DAV:  11    -0.703052350943E+03    0.86978E-06   -0.10713E-05  1960   0.115E-02
```

For each point the next listing has VASP's last cycle, its energy in eV and its stress, and then the largest force. The stress is in kbar, in the order xx, yy, zz, xy, yz, zx, and is positive in compression. Below, stresses are multiplied by −0.1, to be in GPa and positive in tension, and are put in the order xx, yy, zz, yz, xz, xy.

```
point 1
DAV:  11    -0.703052350943E+03    0.86978E-06   -0.10713E-05  1960   0.115E-02
   1 F= -.70305235E+03 E0= -.70305235E+03  d E =-.264166E-30
  in kB      -0.27103    -0.26888    -0.30827    -0.01874    -0.00875     0.01261
  largest force 14.5 meV/Å
point 2
DAV:  10    -0.702999776151E+03   -0.22313E-05   -0.13268E-05  2104   0.107E-02
   1 F= -.70299978E+03 E0= -.70299978E+03  d E =-.599890E-33
  in kB      -5.91882    -5.92535    -5.90769     0.00723    -0.07229     0.08870
  largest force 21.1 meV/Å
point 3
DAV:   9    -0.703052471851E+03    0.20355E-05   -0.23691E-05  2552   0.163E-02
   1 F= -.70305247E+03 E0= -.70305247E+03  d E =-.211893E-19
  in kB      -0.36693    -0.35895    -0.36391    -0.00127     0.00122     0.00050
  largest force 2.9 meV/Å
point 4
DAV:   5    -0.703052468229E+03   -0.64581E-07   -0.66259E-07  1312   0.541E-03
   1 F= -.70305247E+03 E0= -.70305247E+03  d E =-.281953E-19
  in kB      -0.25309    -0.23904    -0.25387    -0.00092     0.00160    -0.00017
  largest force 1.8 meV/Å
point 5
DAV:   5    -0.703052468238E+03   -0.31650E-08   -0.12008E-07  1216   0.202E-03
   1 F= -.70305247E+03 E0= -.70305247E+03  d E =-.389522E-19
  in kB      -0.25158    -0.23738    -0.25272    -0.00110     0.00144     0.00005
  largest force 1.8 meV/Å
```

The last point's cell, and its atoms' positions in Å and forces in eV/Å, follow. The atoms are in the order 2 Be, 7 Mg, 24 Cl, 6 As and 12 Ba.

```
  volume of cell :     1448.54
      direct lattice vectors                 reciprocal lattice vectors
     7.140243505 -0.000868231  0.000097862     0.140051229 -0.001034118 -0.007960230
     0.086639029 11.745354139 -0.001530411     0.000010363  0.085139871 -0.000761673
     0.982865557  0.154401114 17.272347046    -0.000000793  0.000007550  0.057895989

 POSITION                                       TOTAL-FORCE (eV/Angst)
 -----------------------------------------------------------------------------------
      2.55438      1.27037      9.00100        -0.000788      0.001013     -0.001211
      3.64622      3.19406      8.65317         0.000484      0.000482     -0.000168
      2.42583      8.93524     10.05917        -0.000328      0.000664      0.000103
      7.13732      9.19087      8.03469         0.000544      0.000901     -0.000123
      3.54997     10.66085      7.74104        -0.000049     -0.000523     -0.000372
      5.86431     11.62989      9.56006        -0.000236     -0.001386      0.000245
      7.46853      4.88486      8.18004         0.000518      0.000588      0.000675
      4.16765      7.26736      7.71848         0.000110     -0.000146     -0.000408
      2.79389      5.53057      9.92932         0.000625      0.000554      0.000007
      6.52305     10.04546      5.78999         0.000035      0.000090      0.000640
      7.19203      6.31250     12.29295         0.000071     -0.000701     -0.000337
      2.69376      8.64810      2.09325        -0.000171     -0.000343      0.000256
      7.23112      4.17949     16.90341         0.000054     -0.000615      0.000200
      7.25590      7.69826     15.72804        -0.000107     -0.000608      0.000008
      2.69705      1.69364      4.13090        -0.000113      0.000873      0.000173
      3.69033      6.14205     12.06341        -0.000150     -0.000749      0.000192
      2.72595     10.11841      5.56552         0.000316      0.000319      0.000639
      6.32702      5.17706      2.97833        -0.000111     -0.000530     -0.000068
      5.39250      0.52451     11.78827         0.000466      0.000222     -0.000089
      3.72500      4.17546     16.91913        -0.000126     -0.000226      0.000108
      3.82017     11.14834     14.74500        -0.000083      0.000786     -0.000372
      7.30246     11.08044     14.60799         0.000178      0.000671     -0.000120
      2.69119      5.19635      3.07159         0.000046     -0.000420      0.000152
      2.22596      9.19737     12.39280        -0.000298      0.000303     -0.000341
      6.12489      1.66303      3.98922         0.000095      0.000710      0.000507
      0.73117      4.20622      5.91490         0.000059     -0.000665      0.001121
      2.68661      0.38833      0.85224         0.000011      0.000483     -0.000102
      6.29654      0.37412      0.80854        -0.000241      0.000862     -0.000151
      3.77165      7.65828     15.63216        -0.000177     -0.000230      0.000169
      7.46363      2.82563     13.75380        -0.000064     -0.000136     -0.000438
      6.35026      8.66343      2.10676         0.000163     -0.000061     -0.000132
      3.72120      2.95842     13.61688        -0.000216     -0.000103     -0.000220
      4.77051      7.14505      5.40354         0.000004     -0.000740      0.000645
      1.33236     11.23165      9.22863         0.000502      0.000610      0.000078
      1.58356      7.17784      8.22975        -0.000429      0.000044      0.000445
      4.91953      4.92730      8.50719         0.000900     -0.000602     -0.000451
      4.43002      1.33476      7.75891        -0.000513     -0.000036      0.001498
      4.94581      9.16642      9.37508        -0.000662     -0.000736     -0.001412
      1.67323      3.13769      9.78330         0.001071      0.000210     -0.001081
      5.48262      1.71467     15.85967        -0.000026      0.000195     -0.000071
      4.53420     10.95395      3.13315        -0.000158      0.000735     -0.000298
      5.47952      8.82149     13.20556        -0.000152     -0.000079     -0.000058
      0.72373      1.05849      6.33836        -0.000532      0.000316      0.000404
      4.50732      6.38755      0.78885         0.000140     -0.001020      0.000235
      0.93143      2.84471      1.84165        -0.000116      0.000096      0.000176
      4.52760      3.99991      5.26323         0.000184     -0.000356      0.000172
      1.98085      0.59139     12.47926        -0.000257      0.000672      0.000380
      1.95518      9.93660     16.92079        -0.000086      0.000551     -0.000520
      1.90557      5.37948     14.60611         0.000084     -0.000766     -0.000168
      0.91991      7.37546      4.46017        -0.000331     -0.001095      0.000388
      5.74493      3.77374     11.47359        -0.000137     -0.000078     -0.000907
 -----------------------------------------------------------------------------------
    total drift:                                0.002265     -0.000625     -0.001367
```

This is the unstrained structure of polymorph F1. Reduced by its symmetry, with the conventional cell in Å and degrees and one atom of each site, it is:

```
P1; a 7.140, b 11.746, c 17.301, α 89.5, β 86.7, γ 89.6
Ba 0.640 0.134 0.918
Ba 0.599 0.930 0.181
Ba 0.653 0.741 0.765
Ba 0.050 0.085 0.367
Ba 0.618 0.543 0.046
Ba 0.113 0.241 0.107
Ba 0.588 0.337 0.305
Ba 0.177 0.041 0.723
Ba 0.129 0.833 0.980
Ba 0.145 0.447 0.846
Ba 0.086 0.625 0.258
Ba 0.709 0.313 0.664
Mg 0.250 0.753 0.582
Mg 0.926 0.776 0.465
Mg 0.425 0.902 0.448
Mg 0.733 0.983 0.554
Mg 0.976 0.410 0.474
Mg 0.515 0.613 0.447
Mg 0.307 0.463 0.575
Be 0.285 0.101 0.521
Be 0.438 0.265 0.501
As 0.102 0.949 0.534
As 0.149 0.605 0.477
As 0.616 0.413 0.493
As 0.557 0.108 0.449
As 0.609 0.773 0.543
As 0.153 0.260 0.566
Cl 0.857 0.851 0.335
Cl 0.903 0.528 0.712
Cl 0.352 0.735 0.121
Cl 0.874 0.343 0.979
Cl 0.883 0.644 0.911
Cl 0.343 0.141 0.239
Cl 0.414 0.514 0.698
Cl 0.327 0.857 0.322
Cl 0.857 0.439 0.172
Cl 0.661 0.036 0.682
Cl 0.383 0.343 0.980
Cl 0.406 0.938 0.854
Cl 0.895 0.932 0.846
Cl 0.347 0.440 0.178
Cl 0.204 0.774 0.718
Cl 0.824 0.139 0.231
Cl 0.051 0.354 0.342
Cl 0.369 0.032 0.049
Cl 0.875 0.031 0.047
Cl 0.396 0.640 0.905
Cl 0.933 0.230 0.796
Cl 0.864 0.736 0.122
Cl 0.410 0.242 0.788
Cl 0.618 0.604 0.313
Ba has 7 to 9 As/Cl at 2.98–3.88 Å; Mg has 4 As/Cl at 2.35–2.73 Å; Be has 3 As at 2.16–2.27 Å.
```

Tensors and directions refer to the frame that has x along a and y in the plane of a and b. In it the conventional cell's vectors, in Å, are:

```
a = 7.1402 -0.0009 0.0001
b = 0.0866 11.7454 -0.0015
c = 0.9829 0.1544 17.2723
```

### The strained cells

Hooke's law in Voigt's notation is σ = C ε, where the indices 1 to 6 stand for xx, yy, zz, yz, xz and xy, and a shear is the engineering strain, twice the tensor's entry. The symmetry of this cell leaves 21 independent constants. Each strain gives six stresses, and 6 strains fix them all. Each is taken with both signs, and half the difference of the two stresses is used, which cancels the stress at rest and the term of second order. In each run the first point has the atoms carried along by the strain, and the later ones relax them at a fixed cell. The last geometry is calculated again, from its own orbitals, since the stress settles later than the energy. The forces' change between such repeats is their noise, and can take them a little over the limit.

Strain 1 is ε₁ = 1%.

```
point 1
DAV:  10    -0.703022900798E+03    0.16279E-05   -0.12878E-05  2136   0.137E-02
   1 F= -.70302290E+03 E0= -.70302290E+03  d E =-.150429E-22
  in kB      -6.82882    -2.62327    -2.76504    -0.00702    -0.00871     0.30703
  largest force 106.3 meV/Å
point 2
DAV:  11    -0.703030145388E+03    0.92766E-06   -0.43410E-06  1568   0.847E-03
   1 F= -.70303015E+03 E0= -.70303015E+03  d E =-.277400E-15
  in kB      -5.02551    -2.10465    -1.94116    -0.00578    -0.00876     0.06189
  largest force 15.3 meV/Å
point 3
DAV:   9    -0.703030294627E+03    0.96978E-06   -0.38150E-06  1520   0.628E-03
   1 F= -.70303029E+03 E0= -.70303029E+03  d E =-.815923E-12
  in kB      -5.30406    -2.13581    -2.02454    -0.00073    -0.02253     0.07163
  largest force 8.8 meV/Å
point 4
DAV:   8    -0.703030412661E+03    0.12547E-05   -0.15414E-06  1384   0.694E-03
   1 F= -.70303041E+03 E0= -.70303041E+03  d E =-.102052E-11
  in kB      -5.25978    -2.13797    -2.00439     0.01286    -0.02174     0.08657
  largest force 2.1 meV/Å
point 5
DAV:  14    -0.703030412530E+03   -0.72760E-10   -0.47660E-09  1120   0.451E-04
   1 F= -.70303041E+03 E0= -.70303041E+03  d E =-.238928E-11
  in kB      -5.25942    -2.13643    -2.00337     0.01278    -0.02171     0.08581
  largest force 1.7 meV/Å
```

The last point's cell, positions and forces are:

```
  volume of cell :     1463.03
      direct lattice vectors                 reciprocal lattice vectors
     7.211645900 -0.000868200  0.000097900     0.138664584 -0.001034118 -0.007960231
     0.087505400 11.745354100 -0.001530400     0.000010260  0.085139871 -0.000761673
     0.992694300  0.154401100 17.272347000    -0.000000785  0.000007550  0.057895989

 POSITION                                       TOTAL-FORCE (eV/Angst)
 -----------------------------------------------------------------------------------
      2.57405      1.27262      8.99552        -0.000352     -0.000276     -0.000147
      3.68681      3.19558      8.65660         0.000100      0.000360      0.000638
      2.46658      8.94133     10.04995        -0.000193      0.000396     -0.000006
      7.21145      9.18083      8.04374         0.000156     -0.000021      0.000227
      3.58074     10.66641      7.74022        -0.000397     -0.000049      0.000047
      5.92670     11.62909      9.55186         0.000267     -0.000521      0.000297
      7.53620      4.89426      8.18916        -0.000167      0.000075      0.000010
      4.20840      7.26499      7.71435        -0.000128     -0.000114     -0.000327
      2.83281      5.52582      9.91886         0.000358     -0.000116     -0.000120
      6.61499     10.03988      5.79008         0.001059     -0.000573     -0.000028
      7.24558      6.32214     12.31842        -0.000278     -0.000049      0.000438
      2.71196      8.64971      2.08982        -0.000060      0.000119     -0.000236
      7.29879      4.17506     16.90506        -0.000049      0.000105      0.000128
      7.32026      7.69657     15.74145         0.000183      0.000074      0.000123
      2.72966      1.70329      4.13118         0.000004      0.000148     -0.000233
      3.71395      6.13078     12.06558        -0.000101     -0.000378      0.000060
      2.76578     10.11758      5.56096         0.000355      0.000071     -0.000373
      6.39084      5.17441      2.96853        -0.000227      0.000005      0.000194
      5.43875      0.53086     11.77874         0.000075      0.000171     -0.000378
      3.75985      4.17367     16.92485        -0.000036     -0.000004      0.000153
      3.85798     11.15170     14.75113         0.000186      0.000058     -0.000064
      7.37556     11.07429     14.59249         0.000048      0.000033      0.000183
      2.71745      5.19756      3.08975        -0.000144      0.000131     -0.000076
      2.28857      9.20219     12.38635         0.000986     -0.000162      0.000233
      6.18933      1.65351      3.98747        -0.000063      0.000028     -0.000138
      0.69652      4.20574      5.91877        -0.001569     -0.000048     -0.000231
      2.71219      0.39114      0.84999         0.000039      0.000080     -0.000092
      6.35895      0.37554      0.80133        -0.000024      0.000103     -0.000128
      3.79945      7.65355     15.64005         0.000134      0.000005      0.000097
      7.54252      2.82136     13.75116         0.000158     -0.000056     -0.000004
      6.40498      8.66764      2.10369        -0.000032      0.000185     -0.000100
      3.75800      2.95886     13.62221        -0.000019     -0.000005      0.000105
      4.84853      7.14040      5.40924        -0.000111     -0.000241      0.000138
      1.34419     11.23234      9.22481        -0.000081      0.000282     -0.000151
      1.61274      7.17737      8.22769         0.000521     -0.000003      0.000289
      4.97356      4.92677      8.51606         0.000328      0.000184      0.000154
      4.46387      1.33421      7.76548        -0.000536      0.000543      0.001516
      4.99396      9.16940      9.35976        -0.000437     -0.000648     -0.000176
      1.69679      3.14361      9.77035         0.000921     -0.000319     -0.001047
      5.53992      1.71266     15.85623         0.000062      0.000055     -0.000007
      4.57399     10.95567      3.12726        -0.000289      0.000298     -0.000223
      5.51182      8.81923     13.21798        -0.000671      0.000074      0.000073
      0.74161      1.05456      6.32746         0.000063      0.000030     -0.000961
      4.54446      6.38424      0.79466        -0.000016     -0.000100      0.000180
      0.94158      2.84533      1.84261        -0.000370      0.000135      0.000034
      4.59175      3.99613      5.26363         0.000034     -0.000144     -0.000274
      2.01084      0.59460     12.47949         0.000197      0.000122      0.000523
      1.96764      9.93801     16.91744         0.000123      0.000399     -0.000066
      1.91650      5.37827     14.61184         0.000123     -0.000052      0.000030
      0.91118      7.37471      4.45084         0.000094      0.000149     -0.000343
      5.80082      3.78170     11.48670        -0.000221     -0.000538      0.000054
 -----------------------------------------------------------------------------------
    total drift:                               -0.000320      0.000017     -0.001482
```

Strain 1 reversed is ε₁ = −1%.

```
point 1
DAV:  11    -0.703020514353E+03    0.16623E-05   -0.16892E-05  2288   0.123E-02
   1 F= -.70302051E+03 E0= -.70302051E+03  d E =-.561238E-13
  in kB       6.73352     2.23315     2.36474     0.00220     0.00956    -0.36820
  largest force 109.7 meV/Å
point 2
DAV:  11    -0.703028239633E+03   -0.34604E-06   -0.34771E-06  1544   0.827E-03
   1 F= -.70302824E+03 E0= -.70302824E+03  d E =-.758650E-29
  in kB       4.98100     1.75583     1.59660     0.01573     0.01593    -0.11388
  largest force 9.4 meV/Å
point 3
DAV:   7    -0.703028364818E+03   -0.16753E-05   -0.13664E-05  2232   0.121E-02
   1 F= -.70302836E+03 E0= -.70302836E+03  d E =-.214246E-27
  in kB       4.99420     1.77732     1.60481    -0.00786    -0.00339    -0.09184
  largest force 4.5 meV/Å
point 4
DAV:  10    -0.703027796339E+03   -0.10862E-06   -0.18865E-06  1392   0.686E-03
   1 F= -.70302780E+03 E0= -.70302780E+03  d E =-.163762E-25
  in kB       4.97170     1.83017     1.59148    -0.06013    -0.06348    -0.06074
  largest force 13.6 meV/Å
point 5
DAV:  14    -0.703028347693E+03   -0.28420E-07   -0.27084E-07  1192   0.305E-03
   1 F= -.70302835E+03 E0= -.70302835E+03  d E =-.284146E-25
  in kB       4.98160     1.78933     1.60327    -0.01564    -0.01646    -0.09201
  largest force 1.6 meV/Å
point 6
DAV:  14    -0.703028347734E+03    0.21828E-09   -0.15641E-09  1120   0.284E-04
   1 F= -.70302835E+03 E0= -.70302835E+03  d E =-.210565E-24
  in kB       4.98093     1.78857     1.60245    -0.01563    -0.01644    -0.09205
  largest force 2.2 meV/Å
```

The last point's cell, positions and forces are:

```
  volume of cell :     1434.06
      direct lattice vectors                 reciprocal lattice vectors
     7.068841100 -0.000868200  0.000097900     0.141465888 -0.001034118 -0.007960230
     0.085772600 11.745354100 -0.001530400     0.000010467  0.085139871 -0.000761673
     0.973036900  0.154401100 17.272347000    -0.000000801  0.000007550  0.057895989

 POSITION                                       TOTAL-FORCE (eV/Angst)
 -----------------------------------------------------------------------------------
      2.53460      1.27295      9.00751         0.000720     -0.000274     -0.000330
      3.60594      3.19706      8.64971        -0.000569     -0.000386      0.000210
      2.38350      8.93329     10.06746         0.000577     -0.000325     -0.000135
      7.06388      9.20422      8.02645        -0.000352      0.000418     -0.000170
      3.52039     10.65861      7.74129         0.000475     -0.000068      0.000289
      5.80090     11.63144      9.56947         0.000004      0.000357     -0.000322
      7.40253      4.87743      8.17426        -0.000442     -0.000547      0.000376
      4.12567      7.27219      7.72073        -0.000194      0.000253      0.000365
      2.75534      5.54145      9.94345         0.000401     -0.000338     -0.000745
      6.43133     10.04970      5.79176        -0.001708      0.000578     -0.001299
      7.14322      6.29675     12.25966        -0.000659      0.001023      0.000781
      2.67666      8.64454      2.09680        -0.000155      0.000078      0.000095
      7.16299      4.18091     16.90124         0.000200      0.000438     -0.000227
      7.19224      7.69643     15.71386        -0.000382      0.000510     -0.000048
      2.66563      1.68389      4.12933        -0.000306     -0.000077      0.000231
      3.67104      6.15603     12.06475        -0.000171      0.000417     -0.000303
      2.68596     10.12390      5.57027        -0.001255     -0.000219     -0.000339
      6.26421      5.17801      2.99071        -0.000281      0.000315      0.000049
      5.34991      0.51699     11.79983        -0.001083     -0.000178      0.000081
      3.68960      4.17516     16.91281        -0.000001      0.000454      0.000008
      3.78154     11.14184     14.73512         0.000205     -0.000049      0.000102
      7.22925     11.08579     14.62577        -0.000017     -0.000202     -0.000199
      2.66540      5.19181      3.05272        -0.000241      0.000631      0.000230
      2.15182      9.19250     12.39718         0.001833      0.000229      0.000148
      6.06108      1.67200      3.99220         0.000157     -0.000054      0.000064
      0.76999      4.20634      5.91546        -0.000128     -0.000212     -0.000657
      2.66074      0.38407      0.85313        -0.000194     -0.000192      0.000304
      6.23405      0.37163      0.81508        -0.000168     -0.000330      0.000217
      3.74418      7.66065     15.62355         0.000496      0.000240     -0.000514
      7.38129      2.83020     13.75474        -0.000119      0.000021      0.000324
      6.29673      8.65724      2.11110         0.000060     -0.000123     -0.000092
      3.68185      2.95508     13.61112         0.000296      0.000050      0.000128
      4.68323      7.15025      5.39465         0.001471      0.000099      0.000502
      1.32094     11.23504      9.23172         0.000108     -0.000061      0.000171
      1.55354      7.18113      8.23317        -0.000285     -0.000185     -0.000365
      4.86558      4.93207      8.49814         0.000419     -0.000676      0.000176
      4.39682      1.33880      7.75518         0.000537     -0.000254     -0.001337
      4.89675      9.16506      9.38963        -0.000030     -0.000498      0.000317
      1.65339      3.13621      9.80000        -0.000913      0.000054      0.001088
      5.42432      1.71434     15.86157        -0.000617     -0.000064      0.000550
      4.49475     10.95195      3.13728         0.000709     -0.000455      0.000492
      5.45241      8.82131     13.19197        -0.000339     -0.000426     -0.000110
      0.70880      1.06224      6.34828        -0.000733     -0.000665      0.000334
      4.47072      6.38780      0.78379         0.000718      0.000468     -0.000415
      0.92077      2.84247      1.84015        -0.000102      0.000041     -0.000048
      4.46346      4.00273      5.26473         0.001202      0.000609     -0.000905
      1.94696      0.58826     12.47839         0.000532     -0.000488      0.000526
      1.94353      9.93286     16.92323         0.000310     -0.000501      0.000514
      1.89426      5.37779     14.59895         0.000217      0.000436     -0.000256
      0.93184      7.37323      4.47096        -0.000396      0.000200      0.000213
      5.68395      3.76351     11.45853         0.000191     -0.000071     -0.000067
 -----------------------------------------------------------------------------------
    total drift:                                0.000211     -0.000134     -0.000524
```

Strain 2 is ε₂ = 1%.

```
point 1
DAV:  10    -0.703017347133E+03    0.92741E-06   -0.16109E-05  2232   0.137E-02
   1 F= -.70301735E+03 E0= -.70301735E+03  d E =-.145171E-27
  in kB      -2.62814    -8.06271    -2.52319    -0.09496    -0.38900    -0.05371
  largest force 83.1 meV/Å
point 2
DAV:   9    -0.703024400585E+03    0.19319E-05   -0.11081E-05  2064   0.107E-02
   1 F= -.70302440E+03 E0= -.70302440E+03  d E =-.640959E-25
  in kB      -2.08067    -6.46833    -2.21278    -0.06582    -0.41685    -0.00962
  largest force 5.9 meV/Å
point 3
DAV:   7    -0.703024448247E+03   -0.38768E-06   -0.62997E-06  1776   0.825E-03
   1 F= -.70302445E+03 E0= -.70302445E+03  d E =-.241396E-23
  in kB      -2.10092    -6.52892    -2.18219    -0.06906    -0.43785    -0.00557
  largest force 1.6 meV/Å
point 4
DAV:   5    -0.703024447961E+03   -0.16291E-07   -0.36931E-07  1216   0.349E-03
   1 F= -.70302445E+03 E0= -.70302445E+03  d E =-.129918E-22
  in kB      -2.09898    -6.52413    -2.18216    -0.07030    -0.43571    -0.00527
  largest force 1.8 meV/Å
```

The last point's cell, positions and forces are:

```
  volume of cell :     1463.03
      direct lattice vectors                 reciprocal lattice vectors
     7.140243500 -0.000876900  0.000097900     0.140051230 -0.001023879 -0.007960231
     0.086639000 11.862807600 -0.001530400     0.000010363  0.084296903 -0.000761673
     0.982865600  0.155945100 17.272347000    -0.000000793  0.000007475  0.057895989

 POSITION                                       TOTAL-FORCE (eV/Angst)
 -----------------------------------------------------------------------------------
      2.55729      1.29211      9.00133         0.000248      0.000162      0.000087
      3.64794      3.22961      8.65132        -0.000214      0.000268     -0.000071
      2.43549      9.03608     10.04392        -0.000270      0.000144     -0.000125
      7.15016      9.29538      8.02437        -0.000227     -0.000123      0.000073
      3.56642     10.79281      7.73636        -0.000301     -0.000280     -0.000194
      5.87588     11.74146      9.56685         0.000110      0.000107      0.000019
      7.46265      4.94799      8.17391        -0.000234     -0.000255     -0.000084
      4.17451      7.34084      7.73183        -0.000046      0.000128     -0.000095
      2.78507      5.57888      9.92487        -0.000011      0.000133      0.000027
      6.53818     10.15859      5.78069         0.000646     -0.000400     -0.001054
      7.17105      6.35149     12.31962        -0.000211      0.001111      0.001091
      2.69749      8.74004      2.09273         0.000055      0.000067      0.000094
      7.22018      4.21169     16.90509        -0.000055      0.000623      0.000277
      7.26142      7.76497     15.73643        -0.000310      0.000984     -0.000181
      2.69541      1.72417      4.13595        -0.000106      0.000187     -0.001351
      3.67390      6.18126     12.06568        -0.000359      0.000223      0.000777
      2.74336     10.23608      5.56516         0.000635     -0.000807     -0.000481
      6.32932      5.23498      2.97115         0.000568      0.000529     -0.000727
      5.39773      0.53936     11.78777        -0.000129      0.000702      0.000800
      3.72822      4.20968     16.92331         0.000714      0.001075      0.000295
      3.82339     11.24551     14.74654         0.000025     -0.000762      0.000236
      7.29867     11.17500     14.60570        -0.000327     -0.000809      0.000423
      2.68614      5.25944      3.07714         0.000529      0.000658     -0.000427
      2.23395      9.28601     12.38018        -0.001084     -0.001218      0.000639
      6.11600      1.69131      3.98576         0.000003      0.000071     -0.001530
      0.71939      4.24639      5.91518        -0.000382     -0.000648     -0.001389
      2.67830      0.39612      0.85152         0.000283     -0.000286     -0.000339
      6.30172      0.37793      0.80410         0.000888      0.000149     -0.000487
      3.75841      7.72167     15.63469        -0.000197      0.000817      0.000825
      7.46551      2.83673     13.75245         0.000410     -0.000316      0.000989
      6.33718      8.75603      2.10451         0.000602      0.000578     -0.000323
      3.71556      2.97209     13.61784        -0.000275     -0.000122      0.001214
      4.80201      7.21119      5.42020        -0.000627     -0.000765     -0.000094
      1.34528     11.35091      9.22469        -0.000858      0.000340     -0.000021
      1.58076      7.25550      8.23351         0.000591     -0.000703     -0.000110
      4.91057      4.97706      8.50489         0.000573     -0.000474      0.000300
      4.44489      1.35863      7.77862        -0.000696      0.000156     -0.000766
      4.95382      9.27328      9.36145        -0.000569     -0.000786      0.000494
      1.66641      3.17075      9.76289         0.000102     -0.000407      0.001427
      5.48042      1.72017     15.85502        -0.000021     -0.001181     -0.000019
      4.53324     11.07786      3.12565         0.000103      0.000749     -0.000464
      5.47547      8.88398     13.21941        -0.000169     -0.000348      0.000267
      0.71370      1.08204      6.34245        -0.000390     -0.000507     -0.001242
      4.50207      6.44862      0.78908        -0.000041      0.000531      0.000024
      0.92989      2.87755      1.84463         0.000107      0.000787      0.000068
      4.53069      4.04992      5.25927         0.000027      0.000030     -0.000590
      1.98029      0.58288     12.48426         0.000041     -0.000714      0.000530
      1.95158     10.03219     16.92138         0.000151      0.000206     -0.000070
      1.90011      5.41146     14.61438         0.000449     -0.000197      0.000779
      0.90783      7.45586      4.44987         0.000574      0.000393     -0.000431
      5.74057      3.80161     11.47326        -0.000323      0.000201      0.000910
 -----------------------------------------------------------------------------------
    total drift:                                0.005515      0.000196      0.002758
```

Strain 2 reversed is ε₂ = −1%.

```
point 1
DAV:  10    -0.703014412936E+03    0.11329E-05   -0.13496E-05  2112   0.122E-02
   1 F= -.70301441E+03 E0= -.70301441E+03  d E =-.112653E-11
  in kB       2.28561     8.15527     2.12327     0.12243     0.46145     0.06611
  largest force 90.1 meV/Å
point 2
DAV:  10    -0.703021772240E+03    0.17695E-05   -0.83946E-06  1928   0.817E-03
   1 F= -.70302177E+03 E0= -.70302177E+03  d E =-.179918E-28
  in kB       1.81421     6.38018     1.91278     0.12119     0.45052     0.01758
  largest force 10.5 meV/Å
point 3
DAV:   7    -0.703021882108E+03   -0.41297E-06   -0.52837E-06  1680   0.852E-03
   1 F= -.70302188E+03 E0= -.70302188E+03  d E =-.922910E-25
  in kB       1.81323     6.45068     1.85190     0.05814     0.43338     0.02277
  largest force 2.8 meV/Å
point 4
DAV:   5    -0.703021881976E+03   -0.15767E-07   -0.28199E-07  1216   0.298E-03
   1 F= -.70302188E+03 E0= -.70302188E+03  d E =-.168285E-23
  in kB       1.81767     6.45653     1.85837     0.05823     0.43315     0.02248
  largest force 3.7 meV/Å
```

The last point's cell, positions and forces are:

```
  volume of cell :     1434.06
      direct lattice vectors                 reciprocal lattice vectors
     7.140243500 -0.000859500  0.000097900     0.140051230 -0.001044564 -0.007960231
     0.086639000 11.627900600 -0.001530400     0.000010363  0.085999870 -0.000761673
     0.982865600  0.152857100 17.272347000    -0.000000793  0.000007626  0.057895989

 POSITION                                       TOTAL-FORCE (eV/Angst)
 -----------------------------------------------------------------------------------
      2.55222      1.25115      9.00173        -0.000428      0.001207     -0.000668
      3.64584      3.16134      8.65491         0.000650     -0.000698     -0.001712
      2.41658      8.83661     10.07469         0.000138      0.000143     -0.001013
      7.12491      9.08814      8.04466         0.000561     -0.000514     -0.000175
      3.53307     10.53173      7.74751         0.000302      0.000026      0.000357
      5.85317     11.51530      9.55725        -0.000674     -0.000177     -0.001114
      7.47538      4.82516      8.18622         0.001019      0.000748      0.000225
      4.16063      7.19566      7.70127         0.000435     -0.000756      0.000956
      2.80589      5.48529      9.93192        -0.000065     -0.000162     -0.000489
      6.50827      9.93231      5.79962        -0.000672      0.000492      0.000123
      7.21293      6.26967     12.26344         0.000207      0.000066     -0.000591
      2.68864      8.55583      2.09347        -0.000028     -0.000559      0.000203
      7.24270      4.14547     16.90125        -0.000069      0.000195      0.000166
      7.24975      7.62928     15.71921         0.000056     -0.000284      0.000197
      2.69610      1.66393      4.12908         0.000583     -0.000430      0.000322
      3.70782      6.09954     12.06109         0.000012      0.000398     -0.000055
      2.70864     10.00643      5.56773        -0.000488     -0.001826     -0.000224
      6.32371      5.11841      2.98574         0.000002     -0.000633      0.000208
      5.38781      0.50823     11.79152         0.000561      0.000809     -0.000620
      3.72036      4.13986     16.91462        -0.000178     -0.000155     -0.000333
      3.81724     11.05003     14.74439         0.000033      0.000907     -0.000188
      7.30735     10.98434     14.60963        -0.000475      0.000666     -0.000471
      2.69582      5.13249      3.06586        -0.000351     -0.000301      0.000148
      2.22076      9.10780     12.40576        -0.000005      0.000869     -0.000736
      6.13263      1.63477      3.99344        -0.000278     -0.000220      0.000536
      0.74218      4.16672      5.91539         0.000101     -0.000425      0.001395
      2.69533      0.38125      0.85327        -0.000486     -0.000442      0.000267
      6.29021      0.36973      0.81311        -0.000325     -0.000230      0.000294
      3.78446      7.59261     15.62980        -0.000279     -0.000029      0.000439
      7.46067      2.81375     13.75311        -0.000159      0.000475      0.000373
      6.36270      8.57057      2.10835        -0.000271     -0.000525      0.000478
      3.72797      2.94366     13.61488        -0.000088      0.000502      0.000148
      4.73556      7.08001      5.38320         0.001040     -0.000925      0.000664
      1.31950     11.11468      9.23435         0.000855     -0.000428      0.000772
      1.58782      7.10309      8.22528        -0.001098      0.000435      0.000230
      4.92990      4.88011      8.50681        -0.000983     -0.000104      0.000246
      4.41893      1.31212      7.74622        -0.001647     -0.001657     -0.002859
      4.93760      9.05872      9.38687         0.000395      0.001974     -0.000089
      1.68172      3.10802      9.80195         0.001056     -0.000567      0.000794
      5.48513      1.70826     15.86345        -0.000091      0.001087     -0.000130
      4.53408     10.82998      3.14113         0.000319     -0.000504      0.000476
      5.48420      8.75479     13.19329         0.000068      0.000114     -0.000591
      0.72966      1.03748      6.33802         0.000288     -0.000073      0.000831
      4.51188      6.32461      0.78840         0.000098     -0.000494      0.000241
      0.93243      2.81112      1.83943        -0.000221     -0.000661     -0.000202
      4.52384      3.94957      5.26716         0.000475      0.000338      0.000788
      1.98265      0.59958     12.47515        -0.000634      0.000504     -0.000428
      1.95802      9.84037     16.91981         0.000054     -0.000065     -0.000026
      1.91078      5.34508     14.59606        -0.000118      0.000482     -0.000514
      0.93082      7.29473      4.46898         0.000235     -0.000440      0.000622
      5.74920      3.74180     11.46931         0.000569      0.001842      0.000728
 -----------------------------------------------------------------------------------
    total drift:                               -0.002062      0.002900      0.004451
```

Strain 3 is ε₃ = 1%.

```
point 1
DAV:  11    -0.703020724061E+03    0.11329E-05   -0.13985E-05  2176   0.122E-02
   1 F= -.70302072E+03 E0= -.70302072E+03  d E =-.334084E-26
  in kB      -2.80303    -2.55261    -7.34393     0.08149     0.15715    -0.01633
  largest force 119.5 meV/Å
point 2
DAV:   9    -0.703032462940E+03   -0.37099E-06   -0.14678E-05  2288   0.119E-02
   1 F= -.70303246E+03 E0= -.70303246E+03  d E =-.692401E-15
  in kB      -1.97265    -2.22576    -4.68118     0.15277    -0.02891     0.03421
  largest force 8.1 meV/Å
point 3
DAV:   8    -0.703032588263E+03    0.12672E-05   -0.15719E-06  1360   0.742E-03
   1 F= -.70303259E+03 E0= -.70303259E+03  d E =-.326148E-14
  in kB      -1.93669    -2.16935    -4.65181     0.16673    -0.02111     0.04824
  largest force 3.8 meV/Å
point 4
DAV:   7    -0.703032611589E+03   -0.43330E-06   -0.41644E-06  1536   0.837E-03
   1 F= -.70303261E+03 E0= -.70303261E+03  d E =-.170584E-13
  in kB      -1.95736    -2.16580    -4.71980     0.15689    -0.00941     0.04742
  largest force 1.4 meV/Å
point 5
DAV:  14    -0.703032611511E+03   -0.48021E-09   -0.32577E-09  1120   0.420E-04
   1 F= -.70303261E+03 E0= -.70303261E+03  d E =-.642964E-13
  in kB      -1.95779    -2.16574    -4.71818     0.15697    -0.00982     0.04728
  largest force 1.0 meV/Å
```

The last point's cell, positions and forces are:

```
  volume of cell :     1463.03
      direct lattice vectors                 reciprocal lattice vectors
     7.140243500 -0.000868200  0.000098900     0.140051230 -0.001034118 -0.007881417
     0.086639000 11.745354100 -0.001545700     0.000010363  0.085139871 -0.000754131
     0.982865600  0.154401100 17.445070500    -0.000000793  0.000007550  0.057322761

 POSITION                                       TOTAL-FORCE (eV/Angst)
 -----------------------------------------------------------------------------------
      2.54852      1.27328      9.07807        -0.000260      0.000363     -0.000811
      3.65683      3.19063      8.74536         0.000055      0.000322     -0.000780
      2.43295      8.94560     10.14298        -0.000140      0.000755     -0.000037
      7.14135      9.18782      8.10807         0.000277     -0.000200     -0.000143
      3.54789     10.65694      7.80770        -0.000515     -0.000138      0.000029
      5.85846     11.63382      9.63812        -0.000174     -0.000248      0.000078
      7.48275      4.87405      8.26610         0.000105      0.000125     -0.000257
      4.17146      7.25900      7.79818         0.000091     -0.000658     -0.000198
      2.81073      5.53335     10.02057         0.000443      0.000118     -0.000164
      6.53618     10.02616      5.84792        -0.000166      0.000200     -0.000254
      7.16837      6.33003     12.47824        -0.000110      0.000233      0.000534
      2.68642      8.64714      2.10835         0.000021     -0.000041     -0.000260
      7.23544      4.17599     17.07892         0.000011     -0.000006      0.000132
      7.25084      7.69967     15.91185         0.000426      0.000303      0.000270
      2.69487      1.69125      4.16182        -0.000043     -0.000147     -0.000584
      3.66465      6.13816     12.17816        -0.000354     -0.000244      0.000396
      2.74438     10.11779      5.61715         0.000155     -0.000603     -0.000823
      6.32104      5.16777      3.01753        -0.000106      0.000104     -0.000662
      5.38717      0.53618     11.87286        -0.000226     -0.000187      0.000647
      3.71978      4.17381     17.09608         0.000129      0.000087      0.000379
      3.80387     11.16310     14.88934         0.000173     -0.000212      0.000584
      7.30257     11.08265     14.74256         0.000016     -0.000119      0.000178
      2.69609      5.18880      3.11275        -0.000005      0.000199     -0.000109
      2.25261      9.22113     12.48338        -0.000138     -0.000366      0.000481
      6.13355      1.65297      4.02983        -0.000105     -0.000112     -0.000611
      0.73215      4.19834      5.99035        -0.000284      0.000183     -0.000029
      2.68826      0.39005      0.85440         0.000141     -0.000204      0.000011
      6.28728      0.37782      0.81262         0.000161     -0.000279     -0.000201
      3.76659      7.65973     15.80149         0.000024      0.000138      0.000187
      7.45611      2.83013     13.89083         0.000130     -0.000222      0.000455
      6.34744      8.66310      2.13054        -0.000042     -0.000029     -0.000113
      3.72984      2.96448     13.75870        -0.000022      0.000137      0.000624
      4.77123      7.12437      5.47733         0.000451     -0.000008      0.000150
      1.32840     11.23564      9.30127        -0.000608     -0.000359      0.000767
      1.58852      7.17403      8.32319        -0.000704     -0.000038     -0.000531
      4.93378      4.92201      8.60158         0.000384      0.000275     -0.000107
      4.42010      1.33447      7.82356        -0.000254     -0.000388     -0.000272
      4.94689      9.16903      9.44279         0.000135     -0.000056      0.000930
      1.68694      3.14028      9.88908        -0.000212     -0.000249      0.000001
      5.48169      1.71800     16.01560         0.000597     -0.000011     -0.000185
      4.52721     10.95712      3.15346        -0.000081     -0.000197      0.000039
      5.45976      8.82633     13.37031         0.000280      0.000258     -0.000311
      0.73376      1.03995      6.38591        -0.000121      0.000069     -0.000057
      4.50569      6.38021      0.80853        -0.000086      0.000135      0.000177
      0.93041      2.84344      1.86312         0.000148      0.000034      0.000233
      4.53068      3.98782      5.32995        -0.000201     -0.000565      0.000159
      1.98027      0.60645     12.59027         0.000133      0.000186      0.000140
      1.94871      9.94455     17.08876         0.000468      0.000300     -0.000312
      1.90324      5.37656     14.76507         0.000330      0.000063      0.000131
      0.91439      7.37149      4.49439        -0.000192      0.000318     -0.000209
      5.74731      3.79466     11.59664        -0.000141      0.000982      0.000306
 -----------------------------------------------------------------------------------
    total drift:                                0.000012      0.000851      0.000839
```

Strain 3 reversed is ε₃ = −1%.

```
point 1
DAV:  11    -0.703018317642E+03    0.11293E-05   -0.15740E-05  2232   0.119E-02
   1 F= -.70301832E+03 E0= -.70301832E+03  d E =-.901520E-13
  in kB       2.38345     2.09181     7.22366    -0.09538    -0.20357     0.03306
  largest force 132.3 meV/Å
point 2
DAV:  10    -0.703029947646E+03    0.14347E-05   -0.22022E-05  2400   0.102E-02
   1 F= -.70302995E+03 E0= -.70302995E+03  d E =-.643701E-30
  in kB       1.64302     1.89140     4.60842    -0.22162    -0.03958    -0.00259
  largest force 21.9 meV/Å
point 3
DAV:   8    -0.703029911555E+03   -0.23455E-06   -0.17920E-06  1552   0.705E-03
   1 F= -.70302991E+03 E0= -.70302991E+03  d E =-.259467E-28
  in kB       1.60374     1.80789     4.48742    -0.06466     0.01277    -0.04592
  largest force 24.6 meV/Å
point 4
DAV:   7    -0.703030290655E+03    0.10739E-07   -0.53024E-06  1864   0.710E-03
   1 F= -.70303029E+03 E0= -.70303029E+03  d E =-.477632E-25
  in kB       1.62078     1.85318     4.53738    -0.16113    -0.06075    -0.03092
  largest force 3.8 meV/Å
point 5
DAV:  14    -0.703030312696E+03   -0.65920E-08   -0.71526E-08  1120   0.199E-03
   1 F= -.70303031E+03 E0= -.70303031E+03  d E =-.261099E-24
  in kB       1.63894     1.89949     4.57708    -0.19084    -0.08671    -0.01929
  largest force 5.4 meV/Å
point 6
DAV:  14    -0.703030323148E+03   -0.11023E-07   -0.71385E-08  1120   0.138E-03
   1 F= -.70303032E+03 E0= -.70303032E+03  d E =-.269396E-24
  in kB       1.63065     1.88268     4.57055    -0.17120    -0.07160    -0.02736
  largest force 2.5 meV/Å
point 7
DAV:  14    -0.703030323147E+03    0.32742E-09   -0.84750E-10  1120   0.204E-04
   1 F= -.70303032E+03 E0= -.70303032E+03  d E =-.406392E-24
  in kB       1.63092     1.88297     4.57061    -0.17126    -0.07162    -0.02736
  largest force 0.9 meV/Å
```

The last point's cell, positions and forces are:

```
  volume of cell :     1434.06
      direct lattice vectors                 reciprocal lattice vectors
     7.140243500 -0.000868200  0.000096900     0.140051230 -0.001034118 -0.008040637
     0.086639000 11.745354100 -0.001515100     0.000010363  0.085139871 -0.000769366
     0.982865600  0.154401100 17.099623500    -0.000000793  0.000007550  0.058480797

 POSITION                                       TOTAL-FORCE (eV/Angst)
 -----------------------------------------------------------------------------------
      2.56079      1.27183      8.92355        -0.000133      0.000265     -0.000081
      3.63591      3.20202      8.56244         0.000091      0.000138      0.000035
      2.42056      8.92966      9.97176        -0.000112      0.000162     -0.000136
      7.13518      9.19617      7.95997         0.000164      0.000047      0.000019
      3.55472     10.66974      7.67125        -0.000090      0.000056     -0.000056
      5.87184     11.62563      9.48215         0.000130     -0.000239     -0.000122
      7.45376      4.89902      8.09788        -0.000005      0.000139     -0.000001
      4.16230      7.27763      7.63675         0.000036     -0.000050     -0.000027
      2.77636      5.53240      9.84308         0.000076      0.000124      0.000050
      6.51024     10.06444      5.73162         0.000148      0.000237     -0.000066
      7.22309      6.28959     12.10173        -0.000198     -0.000054     -0.000022
      2.70028      8.64753      2.07820        -0.000024      0.000052      0.000066
      7.22548      4.18027     16.72807         0.000055      0.000021     -0.000012
      7.26018      7.69190     15.54547        -0.000002      0.000080     -0.000103
      2.69837      1.69721      4.10108         0.000036      0.000043      0.000248
      3.72233      6.14495     11.95229        -0.000315     -0.000089     -0.000053
      2.70703     10.12326      5.51291         0.000449      0.000113      0.000248
      6.33313      5.18510      2.94064         0.000011      0.000054     -0.000159
      5.40102      0.51374     11.70330         0.000020     -0.000449      0.000547
      3.72983      4.17420     16.74231         0.000055      0.000081      0.000007
      3.83619     11.13036     14.60010        -0.000005     -0.000052      0.000076
      7.30167     11.07541     14.47353         0.000118     -0.000058      0.000004
      2.68465      5.20192      3.03107         0.000004      0.000125      0.000048
      2.19963      9.17373     12.29846        -0.000086     -0.000106      0.000003
      6.11397      1.67328      3.94852        -0.000021     -0.000008      0.000063
      0.72946      4.21383      5.84380        -0.000216      0.000100     -0.000275
      2.68247      0.38609      0.84881         0.000026      0.000080      0.000042
      6.30478      0.36969      0.80379         0.000049      0.000070      0.000034
      3.77495      7.65417     15.46468        -0.000049      0.000051     -0.000025
      7.47054      2.81954     13.61636        -0.000039     -0.000154     -0.000238
      6.35130      8.66256      2.08349        -0.000043      0.000058     -0.000053
      3.71226      2.95045     13.47360        -0.000146     -0.000210     -0.000082
      4.76582      7.16608      5.32764         0.000585      0.000051     -0.000264
      1.33781     11.23086      9.15284        -0.000032     -0.000157      0.000131
      1.57894      7.18375      8.13764         0.000050     -0.000128      0.000062
      4.90458      4.93717      8.41473         0.000088     -0.000130      0.000064
      4.44299      1.33998      7.69839        -0.000711     -0.000243     -0.000505
      4.94495      9.16592      9.30198        -0.000129     -0.000320      0.000167
      1.66167      3.13798      9.67971         0.000111      0.000026      0.000092
      5.48243      1.70942     15.70212         0.000039     -0.000007     -0.000042
      4.53912     10.95158      3.11050        -0.000015      0.000075      0.000011
      5.50037      8.81229     13.04499         0.000022     -0.000135      0.000193
      0.71157      1.07827      6.29079         0.000184     -0.000013      0.000022
      4.50816      6.39171      0.77132        -0.000009      0.000014     -0.000006
      0.93123      2.84462      1.82081         0.000085      0.000097      0.000092
      4.52432      4.01184      5.19857         0.000027     -0.000093     -0.000064
      1.98152      0.57629     12.36812         0.000005      0.000085     -0.000131
      1.96032      9.92641     16.75262         0.000015      0.000139      0.000047
      1.90792      5.37829     14.44715         0.000044     -0.000014      0.000016
      0.92464      7.37795      4.42595        -0.000110      0.000082     -0.000046
      5.74281      3.74944     11.34752        -0.000233      0.000044      0.000182
 -----------------------------------------------------------------------------------
    total drift:                               -0.000070     -0.000111     -0.000911
```

Strain 4 is ε₄ = 1.5%.

```
point 1
DAV:  10    -0.703029897528E+03    0.20213E-05   -0.11613E-05  2072   0.134E-02
   1 F= -.70302990E+03 E0= -.70302990E+03  d E =-.536802E-12
  in kB      -0.19080    -0.78374     0.12004    -0.10200    -3.33926     0.22120
  largest force 111.5 meV/Å
point 2
DAV:  10    -0.703040143830E+03    0.16155E-05   -0.10775E-05  2112   0.836E-03
   1 F= -.70304014E+03 E0= -.70304014E+03  d E =-.333212E-23
  in kB      -0.20791    -0.82144    -0.18191     0.00987    -1.74111     0.07611
  largest force 7.9 meV/Å
point 3
DAV:   8    -0.703040262727E+03    0.10630E-05   -0.12775E-06  1328   0.704E-03
   1 F= -.70304026E+03 E0= -.70304026E+03  d E =-.936031E-25
  in kB      -0.21999    -0.83078    -0.18453     0.01917    -1.80389     0.06934
  largest force 2.2 meV/Å
point 4
DAV:   5    -0.703040275146E+03    0.99965E-06   -0.88463E-06  1808   0.944E-03
   1 F= -.70304028E+03 E0= -.70304028E+03  d E =-.947649E-24
  in kB      -0.21947    -0.84093    -0.16754     0.02639    -1.79632     0.07136
  largest force 4.5 meV/Å
point 5
DAV:  14    -0.703040270696E+03   -0.33251E-08   -0.56103E-08  1120   0.142E-03
   1 F= -.70304027E+03 E0= -.70304027E+03  d E =-.329635E-22
  in kB      -0.21352    -0.82781    -0.16847     0.02272    -1.80308     0.07513
  largest force 2.2 meV/Å
point 6
DAV:  14    -0.703040270696E+03    0.63301E-09   -0.89896E-10  1120   0.212E-04
   1 F= -.70304027E+03 E0= -.70304027E+03  d E =-.177744E-21
  in kB      -0.21350    -0.82783    -0.16854     0.02286    -1.80299     0.07519
  largest force 0.8 meV/Å
```

The last point's cell, positions and forces are:

```
  volume of cell :     1448.46
      direct lattice vectors                 reciprocal lattice vectors
     7.140243500 -0.000867500  0.000091400     0.140051230 -0.000974471 -0.007952922
     0.086639000 11.745342600  0.086559800     0.000010363  0.085150374 -0.001400301
     0.982865600  0.283943700 17.273505000    -0.000000793 -0.000426695  0.057899189

 POSITION                                       TOTAL-FORCE (eV/Angst)
 -----------------------------------------------------------------------------------
      2.54151      1.32482      9.00315        -0.000067      0.000106      0.000171
      3.65309      3.24418      8.68270         0.000012     -0.000205     -0.000116
      2.42333      8.97885     10.14813        -0.000069     -0.000153      0.000019
      7.13514      9.24588      8.11221        -0.000080     -0.000013      0.000070
      3.53528     10.71609      7.82872        -0.000006     -0.000005     -0.000067
      5.85343     11.69050      9.64123        -0.000022     -0.000003     -0.000023
      7.47657      4.93252      8.21323        -0.000218     -0.000082     -0.000033
      4.16451      7.32885      7.76383        -0.000037      0.000182     -0.000109
      2.80321      5.57929      9.95767        -0.000083     -0.000058      0.000303
      6.52235     10.07931      5.85986        -0.000288     -0.000554     -0.000022
      7.17298      6.43293     12.35443        -0.000063      0.000431      0.000304
      2.70377      8.66533      2.16386        -0.000008     -0.000108     -0.000070
      7.22501      4.31640     16.92962        -0.000087      0.000192      0.000244
      7.26856      7.82648     15.78613         0.000236      0.000452      0.000304
      2.70009      1.72334      4.13482        -0.000145     -0.000340     -0.000071
      3.67760      6.23929     12.08291        -0.000091      0.000149     -0.000476
      2.72167     10.16102      5.65230        -0.000170     -0.000198     -0.000078
      6.33374      5.20075      3.01891        -0.000156     -0.000175      0.000209
      5.38727      0.61530     11.77723         0.000013      0.000146     -0.000142
      3.73484      4.30926     16.94380         0.000045      0.000104      0.000111
      3.82791     11.27209     14.83667         0.000125      0.000359      0.000044
      7.30108     11.20320     14.69504         0.000057      0.000351     -0.000095
      2.68362      5.21766      3.09937        -0.000245     -0.000261     -0.000153
      2.23996      9.29853     12.48161         0.000096      0.000355      0.000128
      6.11288      1.69998      3.99444        -0.000240     -0.000303     -0.000065
      0.74585      4.24795      5.95102         0.000279     -0.000260     -0.000062
      2.68232      0.39785      0.86024        -0.000095      0.000069     -0.000168
      6.30660      0.38134      0.81781        -0.000050     -0.000042     -0.000096
      3.77015      7.78470     15.68979         0.000296      0.000270     -0.000196
      7.48256      2.93391     13.78473         0.000325      0.000171     -0.000074
      6.34850      8.67864      2.17345        -0.000058      0.000019      0.000180
      3.72588      3.06739     13.63740         0.000144      0.000228      0.000058
      4.74374      7.18740      5.44032        -0.000710     -0.000433     -0.000034
      1.32133     11.28379      9.31759         0.000054      0.000072     -0.000039
      1.58141      7.23375      8.28975         0.000044     -0.000100      0.000038
      4.92599      4.97910      8.53374        -0.000390     -0.000188     -0.000018
      4.41095      1.39086      7.75247        -0.000207     -0.000032      0.000522
      4.93931      9.22008      9.44565         0.000114     -0.000379      0.000342
      1.68083      3.19014      9.81818         0.000271     -0.000030     -0.000229
      5.48469      1.84064     15.87952         0.000344      0.000259     -0.000179
      4.53936     10.97133      3.22292        -0.000157      0.000009     -0.000118
      5.48313      8.94884     13.27977         0.000315      0.000249     -0.000240
      0.72091      1.09316      6.33021         0.000156     -0.000070      0.000149
      4.51056      6.39894      0.83492         0.000053      0.000084      0.000104
      0.93096      2.86279      1.85573         0.000071      0.000088      0.000288
      4.52052      4.03489      5.29184         0.000043     -0.000385      0.000074
      1.98565      0.69720     12.47998         0.000488      0.000124     -0.000359
      1.95744     10.06859     17.00143         0.000289      0.000104     -0.000188
      1.91111      5.50418     14.64181         0.000040      0.000289      0.000356
      0.92660      7.39989      4.51859         0.000008     -0.000328     -0.000140
      5.75970      3.88254     11.51510        -0.000173     -0.000155     -0.000362
 -----------------------------------------------------------------------------------
    total drift:                                0.000798      0.000866     -0.000368
```

Strain 4 reversed is ε₄ = −1.5%.

```
point 1
DAV:  10    -0.703029941299E+03    0.19007E-05   -0.96761E-06  1936   0.121E-02
   1 F= -.70302994E+03 E0= -.70302994E+03  d E =-.510484E-27
  in kB      -0.16265     0.48962    -0.42250     0.08489     3.33871    -0.19859
  largest force 113.3 meV/Å
point 2
DAV:   8    -0.703040226660E+03    0.24123E-05   -0.19876E-05  2360   0.189E-02
   1 F= -.70304023E+03 E0= -.70304023E+03  d E =-.142910E-25
  in kB      -0.21922     0.40586    -0.27823    -0.12234     1.67270    -0.01373
  largest force 17.8 meV/Å
point 3
DAV:   8    -0.703040383852E+03    0.15827E-05   -0.19276E-06  1496   0.779E-03
   1 F= -.70304038E+03 E0= -.70304038E+03  d E =-.603173E-24
  in kB      -0.16844     0.49204    -0.27183    -0.03756     1.65376    -0.02096
  largest force 9.6 meV/Å
point 4
DAV:   8    -0.703040553267E+03    0.88726E-06   -0.14683E-06  1344   0.619E-03
   1 F= -.70304055E+03 E0= -.70304055E+03  d E =-.159253E-21
  in kB      -0.19495     0.47424    -0.27808    -0.04907     1.75533    -0.03719
  largest force 2.1 meV/Å
point 5
DAV:  14    -0.703040553315E+03   -0.60390E-09   -0.51333E-09  1120   0.476E-04
   1 F= -.70304055E+03 E0= -.70304055E+03  d E =-.186404E-19
  in kB      -0.19305     0.47408    -0.27604    -0.04817     1.75399    -0.03743
  largest force 2.4 meV/Å
```

The last point's cell, positions and forces are:

```
  volume of cell :     1448.46
      direct lattice vectors                 reciprocal lattice vectors
     7.140243500 -0.000868900  0.000104400     0.140051230 -0.001093881 -0.007968435
     0.086639000 11.745365600 -0.089620600     0.000010362  0.085138948 -0.000123131
     0.982865600  0.024858500 17.271189000    -0.000000793  0.000441795  0.057899303

 POSITION                                       TOTAL-FORCE (eV/Angst)
 -----------------------------------------------------------------------------------
      2.56864      1.21788      9.00090        -0.000750     -0.000421      0.000453
      3.63938      3.14622      8.62143        -0.000455      0.000738      0.000322
      2.43032      8.89085      9.97038        -0.000705      0.000595     -0.000833
      7.14111      9.13865      7.95749         0.000024     -0.000459      0.000515
      3.56679     10.60785      7.65591        -0.000425     -0.000345     -0.000083
      5.87724     11.56553      9.48394         0.000456      0.000394      0.000483
      7.45909      4.84247      8.14529         0.000459     -0.000784     -0.000239
      4.17073      7.20818      7.67074         0.000045     -0.000275      0.000758
      2.78377      5.48337      9.89781         0.000321     -0.000168     -0.000190
      6.52485     10.01451      5.72202         0.000022     -0.000877     -0.001057
      7.21021      6.18923     12.22665        -0.000839      0.001436      0.000618
      2.68349      8.63067      2.02299         0.000506      0.000164      0.000432
      7.23739      4.04043     16.87556        -0.000507      0.000667      0.000051
      7.24309      7.56757     15.66836         0.000503      0.000641      0.000185
      2.69264      1.66571      4.13139         0.000567     -0.000409     -0.001282
      3.70103      6.04021     12.04138         0.000476      0.000676     -0.000973
      2.73171     10.08000      5.48166         0.000063     -0.000694      0.000262
      6.32032      5.15357      2.93649         0.000405     -0.000063     -0.000377
      5.40134      0.42770     11.80454        -0.000646      0.000157     -0.000677
      3.71370      4.03935     16.89297         0.000794      0.000251      0.000215
      3.81252     11.02173     14.65474         0.000287      0.000693      0.000423
      7.30400     10.95599     14.52373        -0.000023      0.000486      0.000154
      2.69846      5.17500      3.04334        -0.000308      0.000012     -0.000368
      2.21086      9.09226     12.30287         0.000970      0.000508      0.001377
      6.13647      1.62589      3.98605        -0.000630      0.000223     -0.001325
      0.71420      4.16713      5.87820         0.000725     -0.000425     -0.000270
      2.69036      0.37978      0.84483        -0.000282     -0.000207      0.000310
      6.28526      0.36810      0.79976         0.000771     -0.000228      0.000231
      3.77211      7.52966     15.57473        -0.000166      0.000795      0.000162
      7.44336      2.71762     13.72005         0.000988     -0.000132      0.000687
      6.35060      8.64825      2.04030        -0.000153     -0.000280      0.000414
      3.71645      2.84722     13.59263        -0.000202      0.000352      0.000719
      4.79863      7.10480      5.36572        -0.000981      0.000792     -0.001986
      1.34563     11.18056      9.14282        -0.001080     -0.000758     -0.001403
      1.58616      7.12469      8.16692         0.000128     -0.001151      0.000718
      4.91228      4.87789      8.47792         0.000086      0.000474     -0.000199
      4.45422      1.27977      7.77420         0.000841      0.001047      0.001550
      4.95354      9.11140      9.30430        -0.000182     -0.001323      0.000039
      1.66395      3.08792      9.74131         0.000043     -0.000432      0.000771
      5.47995      1.58877     15.83833        -0.000593     -0.000793      0.000022
      4.52784     10.93783      3.04416        -0.000045     -0.000212      0.000099
      5.47799      8.69303     13.13213        -0.000123      0.000269     -0.000104
      0.72363      1.02804      6.35206         0.000769      0.000243     -0.000407
      4.50380      6.37407      0.74154        -0.000266     -0.000297     -0.000192
      0.93145      2.82590      1.82860         0.000153      0.000205      0.000179
      4.53522      3.96670      5.23306        -0.000138     -0.000186      0.000456
      1.97496      0.48226     12.48233         0.000177      0.000103     -0.000588
      1.95212      9.80368     16.84188        -0.000341     -0.000363     -0.000115
      1.89936      5.25321     14.56734        -0.000012     -0.000547      0.000565
      0.91357      7.35175      4.40213        -0.000640      0.000206     -0.000178
      5.72967      3.66173     11.42598        -0.000089     -0.000301     -0.000326
 -----------------------------------------------------------------------------------
    total drift:                                0.002598     -0.000314      0.000371
```

Strain 5 is ε₅ = 1.5%.

```
point 1
DAV:  10    -0.703027239448E+03    0.23360E-05   -0.12258E-05  2096   0.147E-02
   1 F= -.70302724E+03 E0= -.70302724E+03  d E =-.293945E-11
  in kB       0.36615    -0.25747    -0.13485     0.10109     0.17831    -3.73062
  largest force 134.9 meV/Å
point 2
DAV:   9    -0.703040024378E+03    0.13607E-05   -0.11552E-05  2048   0.901E-03
   1 F= -.70304002E+03 E0= -.70304002E+03  d E =-.294161E-23
  in kB      -0.03401    -0.20205    -0.11041    -0.00328     0.03193    -1.78459
  largest force 6.7 meV/Å
point 3
DAV:   8    -0.703040081653E+03    0.99741E-06   -0.13220E-06  1360   0.617E-03
   1 F= -.70304008E+03 E0= -.70304008E+03  d E =-.301325E-20
  in kB      -0.10476    -0.21893    -0.14542     0.02488     0.03826    -1.84761
  largest force 3.3 meV/Å
point 4
DAV:   5    -0.703040102746E+03    0.41066E-07   -0.18310E-05  2240   0.111E-02
   1 F= -.70304010E+03 E0= -.70304010E+03  d E =-.484425E-20
  in kB      -0.07306    -0.20364    -0.12045     0.02554     0.03363    -1.84830
  largest force 7.7 meV/Å
point 5
DAV:  14    -0.703040093097E+03   -0.50350E-08   -0.43572E-08  1144   0.134E-03
   1 F= -.70304009E+03 E0= -.70304009E+03  d E =-.364873E-19
  in kB      -0.08361    -0.21426    -0.13297     0.02163     0.03668    -1.83784
  largest force 2.1 meV/Å
point 6
DAV:  14    -0.703040093101E+03   -0.41473E-09   -0.19095E-09  1120   0.308E-04
   1 F= -.70304009E+03 E0= -.70304009E+03  d E =-.958507E-19
  in kB      -0.08363    -0.21435    -0.13305     0.02159     0.03667    -1.83786
  largest force 1.2 meV/Å
```

The last point's cell, positions and forces are:

```
  volume of cell :     1448.46
      direct lattice vectors                 reciprocal lattice vectors
     7.140244200 -0.000868200  0.053649700     0.140118814 -0.001034118 -0.009011122
     0.086627500 11.745354100 -0.000880600     0.000016076  0.085139871 -0.000761793
     1.112408200  0.154401100 17.279718500    -0.000435037  0.000007550  0.057899252

 POSITION                                       TOTAL-FORCE (eV/Angst)
 -----------------------------------------------------------------------------------
      2.61786      1.26766      9.01271         0.000004      0.000129     -0.000009
      3.71869      3.19233      8.68716         0.000102     -0.000220     -0.000206
      2.48907      8.93354     10.08330         0.000012     -0.000139     -0.000048
      7.21231      9.18953      8.09097        -0.000087     -0.000042     -0.000183
      3.62428     10.66014      7.76642         0.000177     -0.000138     -0.000003
      5.92995     11.62551      9.60735        -0.000243      0.000079     -0.000108
      7.53751      4.88605      8.23151        -0.000071     -0.000028     -0.000022
      4.23580      7.26579      7.75524        -0.000020     -0.000059      0.000137
      2.85414      5.52662      9.95916        -0.000042     -0.000013      0.000084
      6.58111     10.03976      5.84601         0.000269      0.000390      0.000223
      7.28664      6.30756     12.35178        -0.000757     -0.000016      0.000001
      2.70285      8.65597      2.10870        -0.000067     -0.000093     -0.000141
      7.35967      4.16437     16.96663        -0.000223     -0.000145     -0.000134
      7.37447      7.70869     15.77557        -0.000231      0.000044      0.000094
      2.73484      1.70200      4.14331         0.000518     -0.000163     -0.000020
      3.77757      6.14503     12.08374        -0.000700      0.000021     -0.000227
      2.78376     10.11710      5.59731         0.000156     -0.000368     -0.000210
      6.35287      5.17919      3.01418         0.000143     -0.000039     -0.000012
      5.47702      0.52512     11.83455        -0.000122      0.000200     -0.000063
      3.85176      4.19116     16.93810        -0.000137      0.000042     -0.000038
      3.92215     11.15567     14.76333        -0.000237      0.000049     -0.000039
      7.40363     11.08396     14.67146        -0.000255      0.000016     -0.000080
      2.72250      5.19160      3.10012         0.000199      0.000018      0.000241
      2.29779      9.19823     12.41788        -0.000128     -0.000020     -0.000051
      6.16473      1.64706      4.05142         0.000343     -0.000092      0.000011
      0.77660      4.20568      5.91115         0.000164     -0.000036      0.000144
      2.68596      0.37633      0.87678        -0.000203     -0.000000     -0.000029
      6.29756      0.39162      0.84398        -0.000155      0.000084     -0.000026
      3.89209      7.65321     15.65930        -0.000418     -0.000050     -0.000042
      7.55704      2.83924     13.79348        -0.000157      0.000015      0.000146
      6.35905      8.65773      2.15281        -0.000033      0.000069     -0.000024
      3.81423      2.95380     13.65367        -0.000332      0.000201     -0.000009
      4.83383      7.14121      5.43990         0.000976     -0.000179      0.000622
      1.39888     11.22795      9.24153         0.000327     -0.000079     -0.000136
      1.65229      7.17466      8.25165        -0.000211      0.000330     -0.000395
      4.98771      4.92674      8.54647        -0.000061      0.000120     -0.000095
      4.50791      1.33285      7.79753        -0.000535     -0.000366     -0.000533
      5.00990      9.16568      9.41317         0.000259     -0.000072      0.000415
      1.73222      3.13533      9.78699         0.000335      0.000030      0.000090
      5.59479      1.71729     15.89708         0.000089     -0.000088      0.000157
      4.55419     10.96052      3.15667         0.000105     -0.000076      0.000029
      5.58599      8.82921     13.23872        -0.000122      0.000049      0.000225
      0.76739      1.05529      6.35174        -0.000051      0.000341      0.000261
      4.51269      6.38668      0.81995         0.000144     -0.000062      0.000233
      0.94850      2.84410      1.85097        -0.000125      0.000093      0.000017
      4.56559      3.99889      5.30088        -0.000158     -0.000228      0.000117
      2.07690      0.59376     12.49192         0.000247      0.000072     -0.000246
      2.07679      9.93640     16.93200         0.000018      0.000272      0.000137
      2.01132      5.38165     14.62022        -0.000044     -0.000014     -0.000174
      0.93551      7.37230      4.45894         0.000833      0.000055      0.000069
      5.83211      3.77937     11.51289         0.000503      0.000108     -0.000147
 -----------------------------------------------------------------------------------
    total drift:                                0.004353     -0.000084     -0.000815
```

Strain 5 reversed is ε₅ = −1.5%.

```
point 1
DAV:  10    -0.703027254567E+03    0.70935E-06   -0.15982E-05  2184   0.125E-02
   1 F= -.70302725E+03 E0= -.70302725E+03  d E =-.169042E-32
  in kB      -0.66855    -0.10150    -0.08681    -0.11223    -0.24099     3.72842
  largest force 132.1 meV/Å
point 2
DAV:   9    -0.703039986301E+03    0.14826E-05   -0.11328E-05  2080   0.103E-02
   1 F= -.70303999E+03 E0= -.70303999E+03  d E =-.202607E-23
  in kB      -0.30979    -0.20864    -0.16929     0.00974    -0.05515     1.75995
  largest force 13.2 meV/Å
point 3
DAV:   8    -0.703040129865E+03    0.32253E-06   -0.89736E-07  1408   0.565E-03
   1 F= -.70304013E+03 E0= -.70304013E+03  d E =-.304228E-20
  in kB      -0.35550    -0.17420    -0.25723    -0.08414    -0.07499     1.80844
  largest force 10.9 meV/Å
point 4
DAV:   7    -0.703040192916E+03   -0.17931E-05   -0.12074E-05  2160   0.993E-03
   1 F= -.70304019E+03 E0= -.70304019E+03  d E =-.102549E-19
  in kB      -0.37374    -0.18771    -0.25242    -0.06693    -0.06307     1.82007
  largest force 5.1 meV/Å
point 5
DAV:  14    -0.703037073888E+03    0.38079E-06   -0.13928E-06  1376   0.562E-03
   1 F= -.70303707E+03 E0= -.70303707E+03  d E =-.323432E-22
  in kB      -0.50403    -0.39576    -0.25086     0.07530     0.06947     1.82912
  largest force 90.7 meV/Å
point 6
DAV:  14    -0.703040065329E+03    0.97898E-07   -0.10181E-06  1264   0.576E-03
   1 F= -.70304007E+03 E0= -.70304007E+03  d E =-.737603E-19
  in kB      -0.41591    -0.23110    -0.24312    -0.05481    -0.03879     1.79816
  largest force 16.5 meV/Å
point 7
DAV:  14    -0.703040173098E+03   -0.20824E-07   -0.17827E-07  1192   0.260E-03
   1 F= -.70304017E+03 E0= -.70304017E+03  d E =-.168479E-18
  in kB      -0.39183    -0.21764    -0.23074    -0.05388    -0.04718     1.79024
  largest force 7.6 meV/Å
point 8
DAV:  14    -0.703040182814E+03   -0.64174E-08   -0.41630E-08  1072   0.114E-03
   1 F= -.70304018E+03 E0= -.70304018E+03  d E =-.353779E-18
  in kB      -0.39066    -0.21433    -0.23671    -0.06304    -0.04757     1.78729
  largest force 5.5 meV/Å
point 9
DAV:  14    -0.703040189754E+03   -0.30632E-08   -0.35532E-08  1120   0.138E-03
   1 F= -.70304019E+03 E0= -.70304019E+03  d E =-.109983E-17
  in kB      -0.37244    -0.19681    -0.23179    -0.08427    -0.05068     1.77573
  largest force 4.3 meV/Å
point 10
DAV:  14    -0.703040189763E+03   -0.67666E-09   -0.12636E-09  1024   0.238E-04
   1 F= -.70304019E+03 E0= -.70304019E+03  d E =-.135800E-17
  in kB      -0.37247    -0.19677    -0.23175    -0.08423    -0.05065     1.77559
  largest force 4.1 meV/Å
```

The last point's cell, positions and forces are:

```
  volume of cell :     1448.46
      direct lattice vectors                 reciprocal lattice vectors
     7.140242800 -0.000868200 -0.053453900     0.139999402 -0.001034118 -0.006910235
     0.086650500 11.745354100 -0.002180200     0.000004651  0.085139871 -0.000761638
     0.853323000  0.154401100 17.264975500     0.000433451  0.000007550  0.057899240

 POSITION                                       TOTAL-FORCE (eV/Angst)
 -----------------------------------------------------------------------------------
      2.49020      1.27683      8.98913         0.000405      0.001032     -0.000001
      3.57388      3.20053      8.61950         0.000401     -0.000217     -0.001165
      2.36019      8.94046     10.03557         0.000048      0.000078     -0.000226
      7.06054      9.19300      7.98109         0.000516     -0.000383     -0.000267
      3.47563     10.66614      7.71718         0.000432     -0.000386     -0.000189
      5.79858     11.63211      9.51613        -0.000561      0.000311     -0.000818
      7.39934      4.88404      8.13152         0.000203      0.000175      0.000214
      4.09004      7.27109      7.67920         0.000303     -0.000218      0.000396
      2.73419      5.53839      9.90152         0.000105      0.000462     -0.000098
      6.46353     10.03803      5.73432        -0.000281      0.000894      0.000327
      7.09897      6.31399     12.23251         0.000578      0.000079      0.000299
      2.69216      8.63756      2.07507        -0.000096      0.000267     -0.000338
      7.10437      4.19330     16.84050         0.000037     -0.000596      0.000106
      7.14181      7.68670     15.68007         0.000160     -0.000204     -0.000094
      2.65858      1.68594      4.11893         0.000210      0.000201      0.000355
      3.60577      6.14008     12.04471         0.000333     -0.000096      0.000417
      2.66456     10.13447      5.53408         0.000326     -0.001148      0.000183
      6.30654      5.17877      2.95040        -0.000840     -0.000301     -0.000655
      5.31350      0.52183     11.74528         0.000310      0.000294      0.000024
      3.60062      4.15819     16.89807         0.000040     -0.000304     -0.000327
      3.71893     11.14020     14.72483         0.000277      0.000013     -0.000183
      7.20234     11.07692     14.54698         0.000024     -0.000278     -0.000181
      2.66269      5.19154      3.03208         0.000399      0.000013      0.001104
      2.14836      9.19679     12.36750         0.000205     -0.000037      0.000085
      6.08277      1.67947      3.92497         0.000067     -0.000413      0.000500
      0.68874      4.20548      5.92260         0.001003     -0.000273      0.000412
      2.68824      0.39949      0.82739        -0.000066     -0.000490      0.000003
      6.29690      0.35496      0.77203         0.000091      0.000070     -0.000399
      3.65557      7.66239     15.60472        -0.000068     -0.000456     -0.000036
      7.36919      2.81342     13.71348         0.000037     -0.000019     -0.000117
      6.35006      8.66735      2.06642        -0.000519     -0.000345     -0.000307
      3.62739      2.96066     13.57852         0.000103     -0.000041      0.000278
      4.65047      7.15201      5.35513        -0.000181     -0.000325      0.000666
      1.26501     11.23831      9.21479        -0.000252     -0.000281      0.000425
      1.50948      7.18229      8.21438        -0.000485      0.000554      0.001018
      4.85083      4.93305      8.46582        -0.000099      0.000835     -0.000831
      4.35587      1.34007      7.72775        -0.002054     -0.002157     -0.002877
      4.87840      9.16679      9.33582        -0.000640      0.000956     -0.000237
      1.61660      3.14333      9.78116         0.000355     -0.000301      0.001299
      5.37062      1.71151     15.82118         0.000032      0.000420     -0.000231
      4.51632     10.94615      3.10732        -0.000371      0.000237      0.000027
      5.37723      8.81290     13.17205        -0.000102     -0.000293     -0.000168
      0.67645      1.05820      6.32249         0.000356      0.000455      0.000926
      4.50947      6.38602      0.75815        -0.000857      0.000597     -0.000074
      0.91454      2.84316      1.83091        -0.000039      0.000099      0.000233
      4.48798      4.00112      5.22551        -0.000539     -0.000004      0.000182
      1.88218      0.58939     12.46674        -0.000014     -0.000305      0.000137
      1.83659      9.93522     16.90896        -0.000542      0.000365      0.000221
      1.80267      5.37576     14.59136        -0.000476      0.000504     -0.000654
      0.93051      7.37536      4.46183         0.000763      0.000776     -0.000202
      5.65545      3.76641     11.43172         0.000963      0.000183      0.000840
 -----------------------------------------------------------------------------------
    total drift:                               -0.002215     -0.000381      0.000395
```

Strain 6 is ε₆ = 1.5%.

```
point 1
DAV:  11    -0.703026485410E+03    0.12821E-05   -0.17050E-05  2272   0.119E-02
   1 F= -.70302649E+03 E0= -.70302649E+03  d E =-.156115E-26
  in kB      -0.23011    -0.32067    -0.11823    -3.84053    -0.05706     0.11000
  largest force 132.7 meV/Å
point 2
DAV:   8    -0.703036980156E+03    0.33135E-07   -0.15654E-05  2376   0.147E-02
   1 F= -.70303698E+03 E0= -.70303698E+03  d E =-.731578E-29
  in kB      -0.21339    -0.32346     0.07809    -2.16644     0.04927     0.03310
  largest force 9.8 meV/Å
point 3
DAV:   7    -0.703037121283E+03   -0.14024E-05   -0.15609E-05  2392   0.123E-02
   1 F= -.70303712E+03 E0= -.70303712E+03  d E =-.983981E-26
  in kB      -0.21501    -0.33322     0.03762    -2.27388     0.04874     0.04646
  largest force 3.5 meV/Å
point 4
DAV:   5    -0.703037117284E+03    0.92580E-06   -0.47962E-06  1648   0.773E-03
   1 F= -.70303712E+03 E0= -.70303712E+03  d E =-.160903E-24
  in kB      -0.21953    -0.31561     0.03177    -2.29501     0.04359     0.05647
  largest force 2.6 meV/Å
point 5
DAV:  14    -0.703037117847E+03   -0.69849E-09   -0.87728E-09  1120   0.673E-04
   1 F= -.70303712E+03 E0= -.70303712E+03  d E =-.152104E-22
  in kB      -0.21123    -0.31070     0.03762    -2.29819     0.04373     0.05509
  largest force 2.1 meV/Å
```

The last point's cell, positions and forces are:

```
  volume of cell :     1448.46
      direct lattice vectors                 reciprocal lattice vectors
     7.140237000  0.052683600  0.000097900     0.140066864 -0.002084620 -0.007960231
     0.174729200 11.746003900 -0.001530400    -0.000628221  0.085144583 -0.000761673
     0.984023600  0.161772600 17.272347000    -0.000000850  0.000007556  0.057895989

 POSITION                                       TOTAL-FORCE (eV/Angst)
 -----------------------------------------------------------------------------------
      2.54928      1.29480      8.99259        -0.000099      0.000550     -0.000288
      3.67704      3.20985      8.66477         0.000462      0.000026     -0.000429
      2.49569      8.96070     10.05217        -0.000197      0.000533     -0.000481
      7.20731      9.25320      8.02957         0.000231     -0.000329     -0.000007
      3.62516     10.68091      7.73323         0.000167     -0.000164      0.000244
      5.93343     11.67334      9.55051        -0.000438      0.000001     -0.000503
      7.51615      4.94636      8.19255         0.000500      0.000296      0.000445
      4.23562      7.28684      7.73480         0.000247     -0.000542      0.000374
      2.83938      5.55169      9.94290         0.000130      0.000177     -0.000270
      6.59269     10.09656      5.78224        -0.001032      0.000300     -0.001326
      7.24669      6.36450     12.28136         0.001057      0.001433      0.000737
      2.75692      8.68220      2.10855        -0.000642     -0.000231      0.000035
      7.25680      4.23171     16.89675        -0.000490      0.000076     -0.000324
      7.30835      7.76484     15.73593        -0.000003      0.000112      0.000586
      2.71322      1.72260      4.12854        -0.000275     -0.000437     -0.000112
      3.74011      6.17249     12.07197         0.000637      0.001137      0.001240
      2.79721     10.14171      5.55891        -0.001001     -0.000561     -0.000969
      6.35792      5.22425      2.98909        -0.000488     -0.000547      0.000135
      5.38900      0.56898     11.78021         0.001636      0.000003      0.000669
      3.75349      4.20993     16.93012         0.000078      0.000006      0.000526
      3.90899     11.17721     14.74910        -0.000298     -0.000080     -0.000211
      7.39165     11.13727     14.59595         0.000061     -0.000414     -0.000088
      2.72584      5.21732      3.06542        -0.000440      0.000034      0.000235
      2.29760      9.22025     12.38641         0.000156      0.000715     -0.000217
      6.13545      1.71111      3.97635        -0.000756     -0.000275     -0.001142
      0.77192      4.20990      5.92539         0.000060     -0.000460      0.001132
      2.69009      0.40080      0.84081        -0.000305     -0.000958     -0.000446
      6.30206      0.42584      0.81666        -0.000245     -0.000478      0.000271
      3.82594      7.67347     15.61680         0.000353      0.000448      0.000134
      7.48761      2.88072     13.77256         0.000301      0.000263      0.001832
      6.41349      8.69918      2.09067        -0.000730     -0.000518     -0.001034
      3.74214      2.98357     13.61566        -0.000190     -0.000197     -0.000470
      4.83875      7.17834      5.41979         0.001514     -0.000558      0.000003
      1.40557     11.25423      9.21729        -0.000022     -0.000111     -0.000117
      1.64677      7.18894      8.23063        -0.000178      0.000183     -0.000308
      4.96398      4.93807      8.51625         0.000038     -0.000377      0.000562
      4.41493      1.35327      7.73357        -0.000191     -0.000760     -0.002003
      5.01966      9.19935      9.37604        -0.000129      0.000313      0.000081
      1.71540      3.16273      9.81352         0.000296      0.000452      0.001339
      5.49411      1.75242     15.86140         0.000015      0.000043     -0.000261
      4.61747     10.99144      3.13422         0.000127     -0.000093      0.000121
      5.54957      8.86677     13.20526        -0.000056     -0.000076      0.000023
      0.73105      1.05630      6.32089         0.000136      0.000276      0.000574
      4.54923      6.42347      0.78907         0.000109      0.000307      0.000029
      0.95104      2.85313      1.83811        -0.000042      0.000035      0.000178
      4.54742      4.03537      5.27059         0.000136      0.000129     -0.000097
      1.99492      0.61028     12.47280        -0.000148     -0.000163     -0.000012
      2.03185      9.94975     16.91600        -0.000032     -0.000172     -0.000027
      1.94379      5.39165     14.60813        -0.000052      0.000189     -0.000215
      0.96100      7.37798      4.45911         0.000110      0.000123      0.000131
      5.78170      3.81905     11.48762        -0.000075      0.000342     -0.000283
 -----------------------------------------------------------------------------------
    total drift:                                0.002877      0.000367      0.000446
```

Strain 6 reversed is ε₆ = −1.5%.

```
point 1
DAV:  10    -0.703026502462E+03    0.20608E-05   -0.12883E-05  2120   0.139E-02
   1 F= -.70302650E+03 E0= -.70302650E+03  d E =-.342210E-23
  in kB      -0.13425     0.08532    -0.30058     3.84946     0.13010    -0.10175
  largest force 137.4 meV/Å
point 2
DAV:   8    -0.703036336031E+03    0.21941E-05   -0.19324E-05  2632   0.154E-02
   1 F= -.70303634E+03 E0= -.70303634E+03  d E =-.704732E-15
  in kB      -0.16830    -0.00493    -0.46052     2.06196    -0.06252     0.04817
  largest force 32.6 meV/Å
point 3
DAV:   7    -0.703037101022E+03   -0.52059E-06   -0.84833E-06  1968   0.101E-02
   1 F= -.70303710E+03 E0= -.70303710E+03  d E =-.593361E-16
  in kB      -0.27055    -0.15455    -0.47884     2.19902    -0.03090    -0.04577
  largest force 12.2 meV/Å
point 4
DAV:   6    -0.703037205995E+03   -0.48799E-06   -0.17093E-05  2336   0.121E-02
   1 F= -.70303721E+03 E0= -.70303721E+03  d E =-.220959E-15
  in kB      -0.23780    -0.12575    -0.43203     2.30508    -0.01524    -0.04144
  largest force 4.7 meV/Å
point 5
DAV:  14    -0.703037202782E+03   -0.11169E-07   -0.36703E-08  1120   0.134E-03
   1 F= -.70303720E+03 E0= -.70303720E+03  d E =-.152750E-14
  in kB      -0.24127    -0.10310    -0.44236     2.29254    -0.03313    -0.02951
  largest force 3.4 meV/Å
point 6
DAV:  14    -0.703037223267E+03   -0.72177E-08   -0.61015E-08  1120   0.138E-03
   1 F= -.70303722E+03 E0= -.70303722E+03  d E =-.203410E-14
  in kB      -0.23906    -0.11354    -0.43796     2.27835    -0.02692    -0.03347
  largest force 1.2 meV/Å
point 7
DAV:  14    -0.703037223269E+03   -0.32014E-09   -0.12755E-09  1120   0.249E-04
   1 F= -.70303722E+03 E0= -.70303722E+03  d E =-.314026E-14
  in kB      -0.23963    -0.11415    -0.43860     2.27817    -0.02697    -0.03341
  largest force 0.8 meV/Å
```

The last point's cell, positions and forces are:

```
  volume of cell :     1448.46
      direct lattice vectors                 reciprocal lattice vectors
     7.140250000 -0.054420000  0.000097900     0.140051352  0.000016268 -0.007960231
    -0.001451200 11.744704300 -0.001530400     0.000648948  0.085144738 -0.000761673
     0.981707600  0.147029600 17.272347000    -0.000000736  0.000007544  0.057895989

 POSITION                                       TOTAL-FORCE (eV/Angst)
 -----------------------------------------------------------------------------------
      2.56006      1.24946      9.01032         0.000026      0.000639     -0.000012
      3.61635      3.18138      8.64145         0.000054     -0.000540     -0.000374
      2.35654      8.91195     10.06564        -0.000045      0.000029     -0.000015
      7.06852      9.13077      8.03990         0.000095     -0.000108      0.000009
      3.47660     10.64448      7.75067         0.000036     -0.000256      0.000061
      5.79645     11.58479      9.57311        -0.000076      0.000088     -0.000185
      7.42123      4.82533      8.16860        -0.000056     -0.000070     -0.000074
      4.09839      7.25034      7.69952         0.000027     -0.000157     -0.000049
      2.74979      5.51221      9.91438         0.000105      0.000093     -0.000083
      6.45623      9.99337      5.79814         0.000003      0.000030      0.000199
      7.13531      6.25586     12.30135         0.000115     -0.000004     -0.000019
      2.63084      8.61313      2.07852        -0.000031     -0.000156     -0.000273
      7.20565      4.12606     16.90995        -0.000037      0.000125      0.000053
      7.20274      7.63026     15.71881        -0.000010     -0.000084     -0.000230
      2.67927      1.66508      4.13575        -0.000105     -0.000157     -0.000044
      3.63980      6.10939     12.05449         0.000088      0.000070     -0.000069
      2.65825     10.09871      5.57441        -0.000078     -0.000054     -0.000013
      6.29630      5.12954      2.96864        -0.000009      0.000070     -0.000180
      5.39511      0.47549     11.79931         0.000126     -0.000139      0.000108
      3.69544      4.13958     16.90691        -0.000025     -0.000056     -0.000196
      3.73045     11.11857     14.74155         0.000021     -0.000183     -0.000094
      7.21306     11.02277     14.62066        -0.000017     -0.000068      0.000113
      2.65692      5.17271      3.07555        -0.000053      0.000107     -0.000027
      2.15324      9.17345     12.39839         0.000107     -0.000042      0.000002
      6.11297      1.61607      4.00304        -0.000031     -0.000005      0.000282
      0.69274      4.20474      5.90579        -0.000058      0.000116      0.000010
      2.68359      0.37614      0.86414        -0.000025      0.000034      0.000037
      6.29071      0.32228      0.80013        -0.000011     -0.000203     -0.000238
      3.71698      7.64111     15.64680         0.000019      0.000153      0.000100
      7.43822      2.76950     13.73273         0.000013     -0.000140     -0.000246
      6.28827      8.62665      2.12404        -0.000033      0.000113      0.000061
      3.70011      2.93194     13.61683         0.000047     -0.000000      0.000062
      4.69509      7.11307      5.38426        -0.000077      0.000064     -0.000009
      1.26006     11.21176      9.24082         0.000150     -0.000062      0.000269
      1.52048      7.16879      8.22921        -0.000133      0.000254     -0.000161
      4.87593      4.91938      8.49529        -0.000037      0.000553      0.000082
      4.44875      1.31935      7.79109        -0.000109     -0.000184      0.000254
      4.87247      9.13313      9.37315         0.000154     -0.000221      0.000041
      1.63318      3.11519      9.75281        -0.000059     -0.000336     -0.000160
      5.47063      1.67658     15.85703         0.000059      0.000005     -0.000023
      4.45124     10.91615      3.13133         0.000110     -0.000212      0.000114
      5.40968      8.77410     13.20460        -0.000052     -0.000116     -0.000124
      0.71377      1.06318      6.35789        -0.000265      0.000398      0.000705
      4.46557      6.35023      0.78851         0.000045     -0.000035     -0.000067
      0.91153      2.83498      1.84500        -0.000029     -0.000039      0.000009
      4.50638      3.96502      5.25623         0.000134      0.000247     -0.000301
      1.96670      0.57172     12.48646        -0.000251     -0.000169      0.000385
      1.87822      9.92235     16.92546         0.000116     -0.000064      0.000093
      1.86582      5.36575     14.60250         0.000055      0.000166     -0.000096
      0.88057      7.37018      4.46248        -0.000042      0.000028      0.000095
      5.70626      3.72367     11.45518         0.000051      0.000480      0.000217
 -----------------------------------------------------------------------------------
    total drift:                                0.001404     -0.000093      0.000610
```

### From the stresses to their changes

With a finite basis, VASP's normal stresses carry an offset, which its energies don't, and which falls as one over the volume. It can be read from any strain that changes the volume, provided that both its cells settled and stayed in the same state. Between the two signs, Simpson's rule gives the work per volume as (σ₊ + 4σ₀ + σ₋)·ε/3, and the excess of that over the rise in energy per volume, divided by the change in relative volume, is the offset.

| strain | work (MPa) | rise in energy (MPa) | change in relative volume | offset (GPa) |
| --- | --- | --- | --- | --- |
| 1 | 0.43 | -0.23 | 0.020 | 0.033 |
| 2 | 0.34 | -0.28 | 0.020 | 0.031 |
| 3 | 0.39 | -0.25 | 0.020 | 0.032 |

Their median, 0.032 GPa, times the unstrained volume over the cell's own, is taken off every normal stress from here on. The values span 0.002 GPa. That leaves the unstrained cell with a stress of -0.007 -0.008 -0.007 0.000 0.000 0.000 GPa.

Strain 1. Less the offset, the relaxed stress is 0.494 0.182 0.169 0.002 -0.009 -0.001 GPa, and the opposite strain's -0.530 -0.211 -0.193 0.002 0.009 0.002. Half their difference is 0.512 0.197 0.181 0.000 -0.009 -0.001 GPa. From the first points, with the atoms clamped, it is 0.678 0.243 0.257 0.001 -0.034 0.000 GPa. The atoms relaxed away from where the strain put them. Taking half the difference between the two signs, the root mean square and the largest shift of each element are, in mÅ: Be 7.0 and 8.4; Mg 13.6 and 19.8; Cl 20.9 and 46.7; As 12.7 and 16.1; Ba 14.9 and 28.3.

Strain 2. Less the offset, the relaxed stress is 0.178 0.621 0.187 0.044 0.001 0.007 GPa, and the opposite strain's -0.214 -0.678 -0.218 -0.043 -0.002 -0.006. Half their difference is 0.196 0.649 0.202 0.043 0.001 0.006 GPa. From the first points, with the atoms clamped, it is 0.246 0.811 0.233 0.043 0.006 0.011 GPa. The atoms relaxed away from where the strain put them. Taking half the difference between the two signs, the root mean square and the largest shift of each element are, in mÅ: Be 6.2 and 8.2; Mg 19.2 and 29.7; Cl 18.6 and 41.5; As 17.4 and 23.0; Ba 15.0 and 27.3.

Strain 3. Less the offset, the relaxed stress is 0.164 0.185 0.440 0.001 -0.005 -0.016 GPa, and the opposite strain's -0.195 -0.221 -0.489 0.007 0.003 0.017. Half their difference is 0.180 0.203 0.465 -0.003 -0.004 -0.016 GPa. From the first points, with the atoms clamped, it is 0.260 0.233 0.729 -0.018 0.002 -0.009 GPa. The atoms relaxed away from where the strain put them. Taking half the difference between the two signs, the root mean square and the largest shift of each element are, in mÅ: Be 13.5 and 14.2; Mg 16.0 and 20.2; Cl 24.8 and 73.7; As 18.1 and 23.4; Ba 18.8 and 37.4.

Strain 4. Less the offset, the relaxed stress is -0.011 0.051 -0.015 0.180 -0.008 -0.002 GPa, and the opposite strain's -0.013 -0.079 -0.004 -0.175 0.004 0.005. Half their difference is 0.001 0.065 -0.005 0.178 -0.006 -0.004 GPa. From the first points, with the atoms clamped, it is 0.001 0.064 -0.027 0.334 -0.021 0.009 GPa. The atoms relaxed away from where the strain put them. Taking half the difference between the two signs, the root mean square and the largest shift of each element are, in mÅ: Be 20.0 and 21.3; Mg 22.6 and 38.5; Cl 18.2 and 38.7; As 22.0 and 30.2; Ba 17.8 and 32.9.

Strain 5. Less the offset, the relaxed stress is -0.024 -0.011 -0.019 -0.004 0.184 -0.002 GPa, and the opposite strain's 0.005 -0.012 -0.009 0.005 -0.178 0.008. Half their difference is -0.014 0.001 -0.005 -0.004 0.181 -0.005 GPa. From the first points, with the atoms clamped, it is -0.052 0.008 0.002 -0.021 0.373 -0.011 GPa. The atoms relaxed away from where the strain put them. Taking half the difference between the two signs, the root mean square and the largest shift of each element are, in mÅ: Be 10.1 and 10.7; Mg 14.3 and 17.5; Cl 18.9 and 51.9; As 12.6 and 18.7; Ba 12.0 and 32.1.

Strain 6. Less the offset, the relaxed stress is -0.011 -0.001 -0.036 -0.004 -0.006 0.230 GPa, and the opposite strain's -0.008 -0.021 0.012 0.003 0.003 -0.228. Half their difference is -0.001 0.010 -0.024 -0.004 -0.004 0.229 GPa. From the first points, with the atoms clamped, it is 0.005 0.020 -0.009 0.009 -0.011 0.384 GPa. The atoms relaxed away from where the strain put them. Taking half the difference between the two signs, the root mean square and the largest shift of each element are, in mÅ: Be 18.2 and 18.7; Mg 16.9 and 26.1; Cl 14.2 and 25.7; As 27.7 and 42.6; Ba 11.2 and 20.5.

### Checks

The energies give a second estimate of each strain's stiffness, ε·Cε/|ε|², which owes nothing to the stresses. It can be much noisier, since the number of plane waves changes in steps with the cell, and so is only a check against gross errors. The sag is the work done on a cell, by the trapezoid rule, less its rise in energy, as a mean over the two signs. It is near zero if the response is linear, and large if the atoms or electrons fell into another state.

| strain | stiffness from the stresses (GPa) | from the energies (GPa) | mean sag (meV/atom) | largest shift of an atom (mÅ) | largest stress that the fit misses (GPa) |
| --- | --- | --- | --- | --- | --- |
| 1 | 51.2 | 51.1 | 0.001 | 52.3 | 0.001 |
| 2 | 64.9 | 64.8 | 0.001 | 41.6 | 0.001 |
| 3 | 46.5 | 46.5 | 0.000 | 78.4 | 0.000 |
| 4 | 11.9 | 11.9 | 0.000 | 40.7 | 0.001 |
| 5 | 12.0 | 12.1 | -0.001 | 80.8 | 0.001 |
| 6 | 15.3 | 15.0 | 0.004 | 46.7 | 0.000 |

To test the k-mesh, strain 1's relaxed cells were calculated again on a 4×2×2 mesh, without relaxing further. Less the offset, the stress came out, in GPa, as:

```
strain 1          0.4935 0.1819 0.1695 0.0022 -0.0083 -0.0020
strain 1 reversed -0.5307 -0.2109 -0.1918 0.0015 0.0097 0.0008
```

Divided by the strain's smallest component, 1%, the change in half their difference moves a constant by at most 0.03 GPa.

To test the strain's size, strain 6 was repeated at half of it.

For ε₆ = 0.75%, the points were:

```
point 1
DAV:  10    -0.703045958136E+03    0.17447E-05   -0.12254E-05  2120   0.131E-02
   1 F= -.70304596E+03 E0= -.70304596E+03  d E =-.320183E-30
  in kB      -0.22571    -0.27827    -0.16341    -1.92166    -0.03610     0.05387
  largest force 67.0 meV/Å
point 2
DAV:   8    -0.703048584311E+03    0.85987E-07   -0.31211E-06  1576   0.804E-03
   1 F= -.70304858E+03 E0= -.70304858E+03  d E =-.279412E-25
  in kB      -0.22614    -0.27657    -0.08758    -1.08555     0.02117     0.01124
  largest force 4.3 meV/Å
point 3
DAV:   7    -0.703048609689E+03   -0.89333E-06   -0.97210E-06  2016   0.112E-02
   1 F= -.70304861E+03 E0= -.70304861E+03  d E =-.145593E-25
  in kB      -0.23735    -0.28316    -0.11970    -1.15373     0.01240     0.02829
  largest force 1.8 meV/Å
point 4
DAV:   5    -0.703048609586E+03   -0.15694E-07   -0.28894E-07  1216   0.318E-03
   1 F= -.70304861E+03 E0= -.70304861E+03  d E =-.106261E-24
  in kB      -0.23155    -0.27678    -0.11393    -1.15344     0.01267     0.02747
  largest force 2.9 meV/Å
```

For ε₆ = −0.75%, the points were:

```
point 1
DAV:  10    -0.703045999458E+03    0.11173E-05   -0.14081E-05  2112   0.128E-02
   1 F= -.70304600E+03 E0= -.70304600E+03  d E =-.408578E-29
  in kB      -0.21924    -0.11551    -0.29646     1.92172     0.05760    -0.05228
  largest force 68.0 meV/Å
point 2
DAV:   8    -0.703048643200E+03    0.25575E-07   -0.25640E-06  1536   0.891E-03
   1 F= -.70304864E+03 E0= -.70304864E+03  d E =-.353146E-22
  in kB      -0.23708    -0.16756    -0.36598     1.07706    -0.02174     0.00303
  largest force 8.2 meV/Å
point 3
DAV:   6    -0.703048676080E+03    0.39832E-06   -0.20677E-05  2360   0.109E-02
   1 F= -.70304868E+03 E0= -.70304868E+03  d E =-.105250E-19
  in kB      -0.24443    -0.16821    -0.34319     1.13831    -0.02206    -0.02251
  largest force 2.2 meV/Å
point 4
DAV:   5    -0.703048676417E+03   -0.64611E-08   -0.24108E-07  1216   0.264E-03
   1 F= -.70304868E+03 E0= -.70304868E+03  d E =-.936998E-18
  in kB      -0.24616    -0.17008    -0.34390     1.13758    -0.02243    -0.02176
  largest force 2.4 meV/Å
```

Less the offset, the relaxed stress is -0.009 -0.004 -0.021 -0.001 -0.003 0.115 GPa, and the opposite strain's -0.007 -0.015 0.002 0.002 0.002 -0.114. Half their difference is -0.001 0.005 -0.011 -0.002 -0.002 0.115 GPa. Doubled, that is -0.001 0.011 -0.023 -0.004 -0.005 0.229 GPa, against the whole strain's -0.001 0.010 -0.024 -0.004 -0.004 0.229. The difference has a part of 0.0005 GPa that is common to the three normal stresses, and at most 0.0006 GPa besides. The first is read as noise in the pressure, which any strain would have, and over a normal strain of 1% it is 0.05 GPa in a constant. The second holds noise as well as any curvature, and over the whole strain's smallest component, 1.5%, it is 0.04 GPa.

### The tensor

A least-squares fit of a tensor with the crystal's symmetry to all these stresses has 15 to spare. It leaves at most 0.06 GPa unexplained in a constant, and a standard deviation of 0.04 GPa. With the atoms relaxed it is, in GPa:

```
    51.2     19.6     18.0      0.1     -0.9     -0.1
    19.6     64.9     20.3      4.3      0.1      0.7
    18.0     20.3     46.5     -0.3     -0.3     -1.6
     0.1      4.3     -0.3     11.9     -0.3     -0.2
    -0.9      0.1     -0.3     -0.3     12.0     -0.3
    -0.1      0.7     -1.6     -0.2     -0.3     15.3
```

With the atoms clamped it is:

```
    67.8     24.5     25.8      0.1     -3.4      0.2
    24.5     81.1     23.3      4.2      0.5      1.3
    25.8     23.3     72.9     -1.8      0.2     -0.7
     0.1      4.2     -1.8     22.3     -1.4      0.6
    -3.4      0.5      0.2     -1.4     24.9     -0.7
     0.2      1.3     -0.7      0.6     -0.7     25.6
```

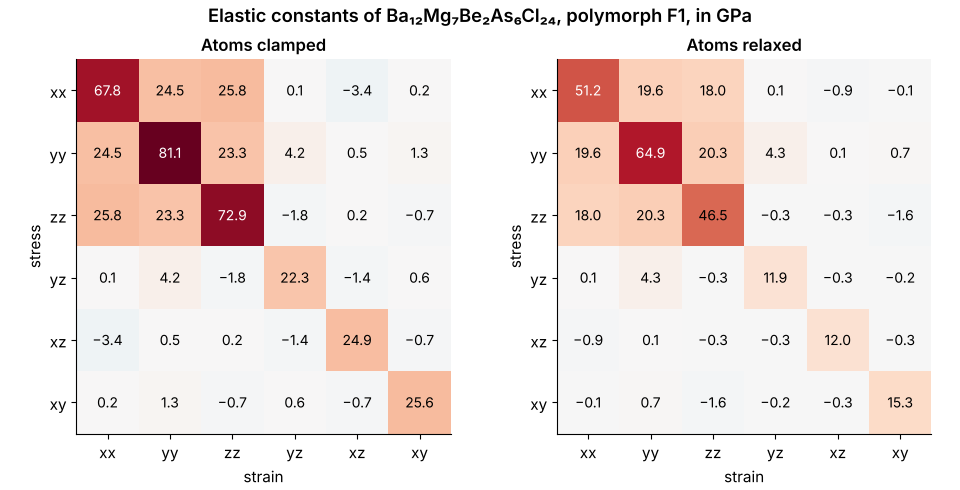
The elastic constants of polymorph F1 in GPa, with the atoms carried along by the strain (left) and after they relax (right). The atoms' own relaxation lowers the six diagonal constants by 20 to 52%.

The error bar of a constant is taken as the root of the summed squares of the fit's scatter, the change with the mesh and the change with the size of the strain, which is √(0.04² + 0.03² + 0.04²) = 0.06 GPa. A constant with an index of 1, 2 or 3 also has the noise in the pressure, which makes √(0.06² + 0.05²) = 0.08 GPa. It covers those alone, as far as the runs here test them. It leaves out the cutoff, the Fourier grids, the limit on forces, the stress left in the unstrained cell, the functional's error and the effect of temperature.

A crystal is mechanically stable if every strain costs energy, which needs all six eigenvalues to be positive in Kelvin's form, where each shear's row and column is multiplied by √2. They are 21.6, 24.3, 28.8, 32.3, 39.7 and 94.4 GPa. It is mechanically stable, since the tensor's least eigenvalue is 21.6 GPa, for a strain in the proportions ε₂ = −0.2, ε₃ = 0.16, ε₄ = 1, ε₅ = 0.4, ε₆ = 0.17. This tests uniform strains only. The atoms relax within each strained cell's own size and symmetry, so an unstable vibration need not show.

### A polycrystal's moduli

The compliance is the tensor's inverse. In 1/TPa it is:

```
   24.01    -5.17    -7.04     1.62     1.75    -0.29
   -5.17    19.55    -6.63    -7.39    -0.98    -1.70
   -7.04    -6.63    27.27     3.33     0.45     3.16
    1.62    -7.39     3.33    87.25     2.74     2.09
    1.75    -0.98     0.45     2.74    83.31     1.91
   -0.29    -1.70     3.16     2.09     1.91    66.03
```

Voigt's bound gives every grain the same strain. With A = C₁₁ + C₂₂ + C₃₃ = 162.6, B = C₁₂ + C₁₃ + C₂₃ = 57.9 and D = C₄₄ + C₅₅ + C₆₆ = 39.2 GPa, the bulk modulus is (A + 2B)/9 = 30.9 GPa and the shear modulus (A − B + 3D)/15 = 14.8 GPa. Reuss's bound gives every grain the same stress. The same sums of the compliance are A′ = 70.82, B′ = -18.84 and D′ = 236.59 per TPa, so the bulk modulus is 1/(A′ + 2B′) = 30.2 GPa and the shear modulus 15/(4A′ − 4B′ + 3D′) = 14.0 GPa.

Hill's means of the two bounds are K = 30.6 GPa and G = 14.4 GPa. Young's modulus is then 9KG/(3K + G) = 37.4 GPa, and Poisson's ratio (3K − 2G)/(6K + 2G) = 0.296. The universal index of anisotropy comes from the ratios of the bounds, as 5 × 14.814/14.039 + 30.940/30.177 − 6 = 0.30, where an isotropic solid has 0.

Pugh's ratio K/G is 2.12. The larger it is, the more easily the crystal shears for its resistance to compression.

### How it depends on direction

Written with four indices, C_ijkl is the entry of Voigt's matrix, and S_ijkl is that of the compliance above, halved for each of its two pairs of indices that is a shear. Along a unit vector n, Young's modulus is 1/(S_ijkl n_i n_j n_k n_l), and the linear compressibility, by which a pressure shortens that direction, is S_ijkk n_i n_j. The shear modulus and Poisson's ratio also depend on a second direction at right angles, so the table has their ranges. The squares of the three sound speeds are the eigenvalues of C_ijkl n_j n_l over the density. The directions are those of the conventional cell.

| direction | Young's modulus (GPa) | linear compressibility (1/TPa) | shear modulus (GPa) | Poisson's ratio | sound speeds (km/s) |
| --- | --- | --- | --- | --- | --- |
| [1 0 0] | 41.7 | 11.80 | 12.0 to 15.2 | 0.20 to 0.31 | 1.83, 2.06, 3.78 |
| [0 1 0] | 51.2 | 7.75 | 11.4 to 15.2 | 0.26 to 0.35 | 1.79, 2.06, 4.26 |
| [0 0 1] | 36.4 | 13.64 | 11.3 to 12.2 | 0.20 to 0.31 | 1.80, 1.85, 3.59 |
| [1 1 0] | 45.4 | 9.38 | 11.0 to 18.2 | 0.21 to 0.36 | 1.75, 2.24, 4.07 |
| [1 −1 0] | 41.2 | 8.30 | 11.8 to 18.4 | 0.25 to 0.41 | 1.81, 2.26, 4.02 |
| [1 0 1] | 33.4 | 13.73 | 11.8 to 13.5 | 0.22 to 0.32 | 1.85, 1.95, 3.53 |
| [1 0 −1] | 35.3 | 12.99 | 12.0 to 13.4 | 0.20 to 0.34 | 1.86, 1.95, 3.58 |
| [0 1 1] | 32.4 | 10.66 | 12.6 to 17.9 | 0.19 to 0.47 | 1.88, 2.23, 3.73 |
| [0 1 −1] | 32.7 | 12.92 | 13.0 to 13.9 | 0.23 to 0.35 | 1.92, 2.05, 3.55 |
| [1 1 1] | 30.4 | 11.30 | 13.9 to 17.8 | 0.23 to 0.43 | 1.99, 2.23, 3.64 |
| [1 1 −1] | 31.9 | 12.72 | 13.3 to 15.5 | 0.23 to 0.36 | 1.97, 2.12, 3.53 |
| [1 −1 1] | 33.4 | 12.89 | 12.4 to 14.1 | 0.20 to 0.37 | 1.92, 2.01, 3.56 |
| [1 −1 −1] | 33.6 | 10.22 | 12.9 to 17.2 | 0.21 to 0.45 | 1.91, 2.21, 3.74 |

Over all directions, given as Cartesian unit vectors, Young's modulus runs from 29.5 GPa along (0.54, 0.38, 0.75) to 55.3 GPa along (0.06, 0.98, 0.18), and the linear compressibility runs from 7.39 per TPa along (-0.16, 0.97, 0.20) to 13.96 per TPa along (0.23, -0.17, 0.96). The shear modulus runs from 10.8 to 19.3 GPa, and Poisson's ratio from 0.16 to 0.48.

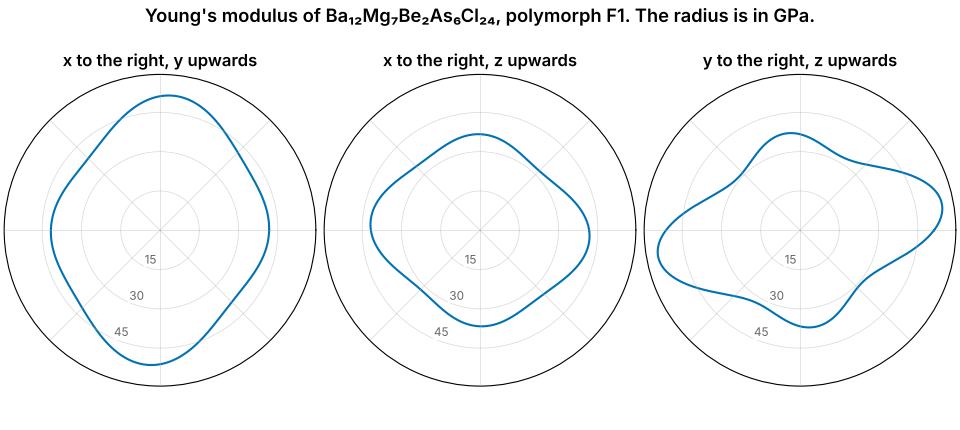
Young's modulus of polymorph F1 along each direction in the three Cartesian planes. An isotropic solid would give three equal circles. Over all directions, in these planes or not, it runs from 29.5 to 55.3 GPa.

### Sound and the Debye temperature

With the standard atomic masses, the cell's 3136.41 u in 1448.54 Å³ make a density ρ of 3.595 g/cm³. In a polycrystal the longitudinal speed is √((K + 4G/3)/ρ) = 3.721 km/s and the transverse √(G/ρ) = 2.003 km/s. With these as v_l and v_t, Debye's mean speed is v = [(2/v_t³ + 1/v_l³)/3]^(−1/3) = 2.236 km/s. Averaging the single crystal's own 1/v³ over directions gives 2.222 km/s instead. With 51 atoms in the cell, Debye's wave number is k_D = (6π² N/V)^(1/3) = 1.2775 per Å, and the Debye temperature is ħ k_D v/k_B = 218 K. It governs the lattice's heat capacity at low temperatures, and ignores the optical branches.

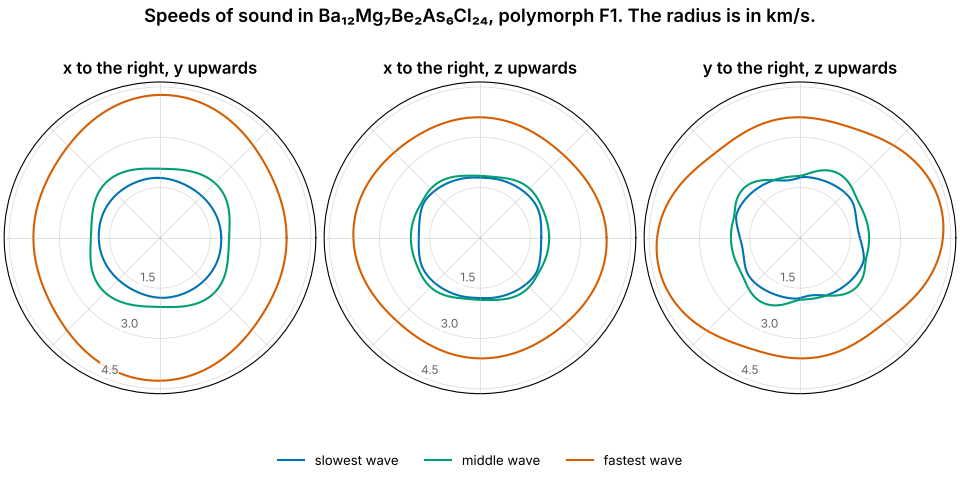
The phase speeds of the three sound waves of polymorph F1 along each direction in the three Cartesian planes. In these planes the slowest falls to 1.74 km/s, and the fastest reaches 4.30 km/s.

For error bars, the working above was repeated on 1,000 tensors. In each, every independent constant was shifted by a Gaussian draw with a standard deviation of 0.06 GPa. The noise in the pressure, 0.05 GPa, was drawn once for all the constants whose indices are both at most 3, and separately for each that has one such index. Half the range that holds the middle 68% of the results gives K = 30.6 ± 0.1 GPa, G = 14.43 ± 0.03 GPa, a Young's modulus of 37.4 ± 0.1 GPa, a Poisson's ratio of 0.2961 ± 0.0005, a longitudinal speed of 3.721 ± 0.003 km/s, a transverse speed of 2.003 ± 0.002 km/s and a Debye temperature of 218.2 ± 0.2 K. These leave out the uncertainty of Hill's mean itself, which the bounds put within ±0.4 GPa for K and ±0.4 GPa for G.

### Films

A film that is held to a substrate has an equal strain e in its plane and no stress on its faces. Its energy per volume is M e², where M is the plane's biaxial modulus, and its strain along the normal is proportional to e. The tensor gives these for the low-index planes:

| plane | biaxial modulus (GPa) | normal strain over e | energy at a misfit of 2% (meV/atom) |
| --- | --- | --- | --- |
| (1 0 0) | 62.1 | -0.73 | 4.4 |
| (0 1 0) | 54.0 | -0.64 | 3.8 |
| (0 0 1) | 61.0 | -0.83 | 4.3 |
| (1 1 0) | 57.3 | -0.77 | 4.1 |
| (1 0 1) | 59.2 | -0.83 | 4.2 |
| (1 0 −1) | 58.8 | -0.80 | 4.2 |
| (1 −1 0) | 52.2 | -0.81 | 3.7 |
| (0 1 1) | 50.5 | -0.76 | 3.6 |
| (0 1 −1) | 47.1 | -0.94 | 3.3 |
| (1 1 1) | 53.0 | -0.86 | 3.8 |
| (1 1 −1) | 56.1 | -0.83 | 4.0 |
| (1 −1 1) | 53.4 | -0.85 | 3.8 |
| (1 −1 −1) | 50.2 | -0.85 | 3.6 |

### How far to trust it

These are the constants of a perfect crystal at 0 K without vibrations. Warming usually softens a crystal, and pores soften a polycrystal much more. No error bar here covers the functional's own error. The cell has no centre of inversion, so a strain may polarise it. These constants are at zero electric field, and the sound speeds leave out the stiffening that such a polarisation would bring.

## Ideal strength of Ba12Mg7Be2As6Cl24, polymorph F1

The ideal strength is the highest stress that a perfect crystal bears before it gives way. A real one fails at its flaws far sooner, but the ideal strength sets the limit, and shows which bonds go first and whether shear or tension is the easier way to fail.

The values are for this polymorph's structure F1-1.

The settings and the unstrained structure are those of the elastic constants: VASP with plane waves up to 600 eV and r²SCAN+rVV10, in a cell of 51 atoms with a 3×2×1 k-mesh. There is no spin polarisation or spin–orbit coupling. A load is applied in steps, each to the last one's relaxed cell. One strain is imposed, and the other five and the atoms relax until those stresses match the unstrained cell's, to forces under 10 meV/Å, or 20 after eight points. A relaxation starts from a guess in the open learned potential PET-OMat, where that stays near the start. That guess could break a bond too soon, so where the stress falls by over 3% straight after its highest, the step is done again without it. A load ends once its stress has fallen by about 2% from its highest, or after twelve steps, or at a step that doesn't settle. So only the first peak is found, which may be a slip or a change of structure rather than a fracture. The first pull is across the most widely spaced planes. The shear slides the most widely spaced planes along their shortest repeat, in one sense only. The cell keeps whatever symmetry the load leaves it, so a weaker way of failing that breaks that symmetry, or needs a larger cell, would be missed. The numbers of k-points and of points in the Fourier grids stay as they were, so along a stretch the k-mesh gets finer and the grids coarser.

For each point the listings have VASP's last cycle, its energy in eV and its stress, and then the largest force. The stress is in kbar, in the order xx, yy, zz, xy, yz, zx, and is positive in compression. In the tables it is multiplied by −0.1 and resolved on the load. It is the true stress, and the strain is the engineering one. Normal stresses first have the finite basis's offset taken off, which is 0.032 GPa, with tension positive, times the unstrained volume over the cell's own. The unstrained cell keeps a stress of -0.007 -0.008 -0.007 0.000 0.000 0.000 GPa, with tension positive and in the order xx, yy, zz, yz, xz, xy. Indices are the conventional cell's, and Cartesian directions refer to the frame that has x along a and y in the plane of a and b. The unstrained cell's last point was:

```
DAV:   5    -0.703052468238E+03   -0.31650E-08   -0.12008E-07  1216   0.202E-03
   1 F= -.70305247E+03 E0= -.70305247E+03  d E =-.389522E-19
  in kB      -0.25158    -0.23738    -0.25272    -0.00110     0.00144     0.00005
```

Gaps are followed on the k-mesh alone, whose points are in the calculated cell's reciprocal vectors, so the true one may be smaller.

The levels, in eV, are:

```
on the mesh  k = 0.0000 0.0000 0.0000  highest filled 3.1002  lowest empty 5.6662
on the mesh  k = 0.3333 0.0000 0.0000  highest filled 3.0351  lowest empty 5.3333
```

The gap is 5.3333 − 3.1002 = 2.2331 eV.

### The pull across (0 0 1)

In Cartesian axes the pull is along (0.00, 0.00, 1.00). Each step adds a strain of 4% to the last cell.

Step 1:

```
point 1
DAV:  12    -0.702803821543E+03   -0.10888E-05   -0.11861E-05  2096   0.905E-03
   1 F= -.70280382E+03 E0= -.70280382E+03  d E =-.995860E-29
  in kB       0.30506     0.06830   -13.22298    -0.00504    -0.04435     0.06380
  largest force 41.9 meV/Å
point 2
DAV:   9    -0.702806416861E+03    0.24032E-06   -0.16588E-06  1496   0.699E-03
   1 F= -.70280642E+03 E0= -.70280642E+03  d E =-.411477E-25
  in kB      -0.17723    -0.09545   -13.55664    -0.02032     0.00998     0.00763
  largest force 13.4 meV/Å
point 3
DAV:   7    -0.702806544638E+03    0.21017E-05   -0.43359E-06  1560   0.790E-03
   1 F= -.70280654E+03 E0= -.70280654E+03  d E =-.159222E-22
  in kB      -0.29640    -0.27307   -13.60118    -0.00709     0.00229     0.00775
  largest force 7.6 meV/Å
```

The last point's cell, positions and forces are:

```
  volume of cell :     1480.05
      direct lattice vectors                 reciprocal lattice vectors
     7.078609768  0.016232161  0.005638802     0.141280022 -0.001378153 -0.007762816
     0.114042170 11.640038153  0.009033976    -0.000196365  0.085912923 -0.000809274
     0.988735667  0.171476612 17.964136055    -0.000044248 -0.000042772  0.055669311

 POSITION                                       TOTAL-FORCE (eV/Angst)
 -----------------------------------------------------------------------------------
      2.50808      1.28169      9.30560         0.000501      0.001123     -0.000303
      3.67205      3.16058      9.03180        -0.000771     -0.000776     -0.000880
      2.43678      8.90536     10.42048         0.000046     -0.000060      0.000374
      7.10490      9.11855      8.33574        -0.000261      0.000533     -0.000712
      3.52629     10.54040      8.01197        -0.000209     -0.000012     -0.000844
      5.80120     11.57103      9.87622        -0.001382      0.000745     -0.000026
      7.49543      4.80472      8.54295         0.000671     -0.001430     -0.001188
      4.16330      7.17999      8.04298         0.000433      0.000490     -0.000583
      2.85630      5.51855     10.32781         0.000514      0.000007      0.000583
      6.50868      9.88611      6.03556        -0.000128     -0.000125      0.000054
      7.10193      6.35942     13.01250         0.002970      0.001923     -0.005387
      2.67352      8.57280      2.16690        -0.000613     -0.000129     -0.000090
      7.21902      4.16742     17.61090         0.000135      0.000018      0.000233
      7.21333      7.67744     16.47040        -0.000703     -0.000500     -0.000651
      2.66378      1.66319      4.25100        -0.000436      0.000390      0.000139
      3.61343      6.12093     12.53109         0.000174      0.000290      0.000454
      2.77482     10.02417      5.77679         0.000146      0.000046      0.000099
      6.26472      5.11467      3.16271        -0.000510     -0.000163      0.000003
      5.33497      0.58734     12.12921        -0.000545     -0.000028     -0.000427
      3.70121      4.16683     17.63238        -0.000533      0.000294      0.000002
      3.76491     11.13553     15.33794        -0.000452      0.000216     -0.000321
      7.28323     11.03516     15.17896         0.000417     -0.000246     -0.000610
      2.70428      5.11828      3.21408        -0.000013     -0.000139      0.000358
      2.30324      9.22893     12.77784         0.000069     -0.000785     -0.001176
      6.10630      1.62731      4.15090         0.000237      0.000376      0.000685
      0.79599      4.14632      6.22582        -0.000317      0.000546      0.000463
      2.67832      0.39095      0.86208        -0.000209      0.000585     -0.000201
      6.20932      0.40025      0.84154        -0.000512      0.000437     -0.000413
      3.77109      7.62810     16.31227        -0.000448     -0.000343      0.000047
      7.39343      2.86355     14.32158        -0.000379      0.000036     -0.000274
      6.32544      8.58928      2.21456         0.000018     -0.000168     -0.000005
      3.75195      2.99052     14.18885        -0.000162     -0.000024      0.000131
      4.68128      7.02156      5.68997         0.000212      0.000169      0.000769
      1.31806     11.15701      9.51795        -0.000880      0.000663      0.000467
      1.60450      7.10456      8.61927        -0.002518     -0.001647      0.007032
      4.96061      4.87507      8.89877        -0.001412     -0.000411     -0.000076
      4.34275      1.33228      7.98543         0.000019      0.000622      0.000423
      4.92584      9.10163      9.67222        -0.000132     -0.000111      0.000397
      1.73995      3.12739     10.25136        -0.001060     -0.000925      0.000201
      5.45270      1.74899     16.49742         0.001828     -0.001125      0.000208
      4.50131     10.86846      3.23302         0.000255      0.000353      0.000518
      5.41403      8.81294     13.87304         0.000194     -0.000725      0.000591
      0.75010      0.97371      6.52234         0.000672      0.002137      0.001003
      4.49234      6.31835      0.87595         0.000242     -0.000382      0.000264
      0.92675      2.81448      1.92570         0.000841     -0.000032      0.000201
      4.48395      3.92418      5.53867        -0.000362      0.000680      0.000254
      1.98095      0.67797     12.92432         0.002792      0.000035     -0.000118
      1.96389      9.89859     17.60728         0.000117     -0.000156      0.000081
      1.92043      5.35339     15.24636         0.000893     -0.001064      0.000154
      0.94156      7.29390      4.61174        -0.000444      0.000157     -0.000671
      5.73888      3.85075     11.97026         0.000996     -0.001368     -0.001232
 -----------------------------------------------------------------------------------
    total drift:                                0.000278      0.000926      0.000351
```

The levels, in eV, are:

```
on the mesh  k = 0.0000 0.0000 0.0000  highest filled 3.0532  lowest empty 5.5974
on the mesh  k = 0.3333 0.0000 0.0000  highest filled 2.9956  lowest empty 5.2800
```

The gap is 5.2800 − 3.0532 = 2.2268 eV.

Step 2:

```
point 1
DAV:  13    -0.702135383245E+03    0.33950E-07   -0.13052E-06  1432   0.461E-03
   1 F= -.70213538E+03 E0= -.70213538E+03  d E =-.237575E-34
  in kB       0.55660     0.25259   -21.99149    -0.06817     0.08346     0.03458
  largest force 56.8 meV/Å
point 2
DAV:   9    -0.702142017271E+03    0.22006E-05   -0.10782E-05  2000   0.117E-02
   1 F= -.70214202E+03 E0= -.70214202E+03  d E =-.230823E-33
  in kB      -0.24388    -0.15441   -23.01423     0.03498    -0.01750    -0.04242
  largest force 20.5 meV/Å
point 3
DAV:   7    -0.702142628726E+03   -0.12878E-08   -0.24536E-05  2544   0.152E-02
   1 F= -.70214263E+03 E0= -.70214263E+03  d E =-.358032E-29
  in kB      -0.27247    -0.25150   -23.00757     0.00077    -0.00538    -0.01407
  largest force 6.2 meV/Å
```

The last point's cell, positions and forces are:

```
  volume of cell :     1520.86
      direct lattice vectors                 reciprocal lattice vectors
     7.053582194  0.026510238  0.000450348     0.141778529 -0.001629180 -0.007363085
     0.130816796 11.542172727 -0.034938987    -0.000325604  0.086641128 -0.000450110
     0.971339242  0.100701000 18.681162167    -0.000004027  0.000162082  0.053529196

 POSITION                                       TOTAL-FORCE (eV/Angst)
 -----------------------------------------------------------------------------------
      2.42649      1.26465      9.59860         0.002614      0.002128      0.003032
      3.66998      3.10443      9.41976        -0.001259     -0.001695     -0.000962
      2.42225      8.89021     10.73999         0.001145      0.002437      0.003558
      7.05615      8.95812      8.59754        -0.001912      0.000935     -0.000645
      3.47123     10.42043      8.19339        -0.001916     -0.000185     -0.001882
      5.72934     11.48559     10.09623        -0.001514      0.003216      0.001264
      7.49658      4.66617      8.95527         0.001096     -0.003604      0.002011
      4.00813      7.03343      8.39539         0.003293     -0.001259     -0.001275
      2.88328      5.45681     10.81770        -0.000361     -0.000273      0.000578
      6.53734      9.55287      6.21962         0.000017     -0.001161      0.001347
      7.11071      6.30639     13.69999        -0.001219      0.000139      0.001212
      2.71953      8.49366      2.13201         0.000008      0.000032     -0.000338
      7.23809      4.05283     18.32266         0.000538     -0.000369     -0.000561
      7.19431      7.54271     17.19050         0.000978     -0.001556      0.001634
      2.61935      1.63458      4.36839        -0.000596      0.000063     -0.000539
      3.60968      6.03138     13.06836        -0.000045     -0.000377     -0.001161
      2.82877      9.98667      5.86608         0.001771      0.002146     -0.000376
      6.28981      5.10850      3.37374        -0.000872     -0.000753     -0.001551
      5.29070      0.63077     12.42707         0.000443     -0.000116      0.000147
      3.70134      4.06046     18.34680        -0.000907     -0.000505      0.000305
      3.72269     11.02281     15.91733        -0.000276      0.001154      0.000450
      7.27414     10.87913     15.71469        -0.000471      0.000724      0.001017
      2.78442      4.99404      3.24967         0.000285     -0.001410     -0.001875
      2.42213      9.21715     13.11896         0.001187     -0.001467      0.001084
      6.09626      1.58548      4.26840         0.000732      0.000389     -0.000034
      0.79915      4.03044      6.59386         0.001449      0.002811     -0.001200
      2.68024      0.40735      0.84973         0.000465      0.000208     -0.000176
      6.17226      0.42509      0.83963        -0.000519      0.000320     -0.000464
      3.77046      7.50231     17.00658        -0.000125     -0.001486     -0.000617
      7.36758      2.80186     14.89410        -0.000873      0.000784      0.001616
      6.37007      8.54553      2.25235        -0.000172     -0.000678     -0.000216
      3.80970      2.94254     14.77136         0.000530      0.001216      0.001482
      4.15493      6.84810      5.97189        -0.002037      0.000646     -0.000505
      1.25506     11.05056      9.68842        -0.001206     -0.000500     -0.000409
      1.52725      6.97185      9.17209         0.001472     -0.004656     -0.003878
      4.96501      4.81308      9.32821        -0.000352     -0.000336     -0.000032
      4.22995      1.32696      8.21480         0.000263     -0.000703     -0.001094
      4.85658      9.02870      9.86490         0.000119      0.003140      0.002974
      1.79120      3.05226     10.74182         0.000556      0.000810      0.000266
      5.44746      1.68606     17.13113        -0.000455     -0.000686     -0.001132
      4.48681     10.81127      3.20741         0.000049      0.000433      0.001455
      5.35359      8.66213     14.55824        -0.001063      0.002584     -0.001455
      0.72380      0.84251      6.68051        -0.001694     -0.001224     -0.001922
      4.55847      6.23715      0.92969         0.000396      0.000431      0.000368
      0.93325      2.79412      1.99835        -0.000232      0.000779      0.002103
      4.45195      3.81714      5.79677         0.000947     -0.000686      0.001288
      2.03383      0.70869     13.40995        -0.000689      0.000281     -0.001542
      1.95754      9.77592     18.24987        -0.000535      0.000279     -0.000592
      1.94263      5.22316     15.90846        -0.000092     -0.000505     -0.000948
      1.16938      7.25039      4.64376        -0.000142     -0.000097     -0.000414
      5.77736      3.84696     12.45643         0.001180     -0.001799     -0.001396
 -----------------------------------------------------------------------------------
    total drift:                               -0.001376     -0.001357     -0.001329
```

The levels, in eV, are:

```
on the mesh  k = 0.0000 0.5000 0.0000  highest filled 3.0717  lowest empty 5.3607
on the mesh  k = 0.3333 0.0000 0.0000  highest filled 2.9664  lowest empty 5.2204
```

The gap is 5.2204 − 3.0717 = 2.1487 eV.

Step 3:

```
point 1
DAV:  12    -0.700871956264E+03   -0.40202E-06   -0.66225E-06  1800   0.897E-03
   1 F= -.70087196E+03 E0= -.70087196E+03  d E =-.241412E-13
  in kB      -7.39498    -7.98180   -43.51760     0.43589    -0.87320     0.09428
  largest force 334.4 meV/Å
point 2
DAV:  11    -0.701117774445E+03    0.57081E-06   -0.11959E-05  2224   0.124E-02
   1 F= -.70111777E+03 E0= -.70111777E+03  d E =-.577778E-12
  in kB      -0.16475    -0.59814   -32.95693     0.16634    -0.42385    -0.03014
  largest force 76.5 meV/Å
point 3
DAV:  13    -0.701168000672E+03    0.46576E-06   -0.22934E-06  1472   0.714E-03
   1 F= -.70116800E+03 E0= -.70116800E+03  d E =-.961581E-17
  in kB       0.14292    -0.14953   -29.26169     0.12831    -0.38629    -0.06261
  largest force 76.2 meV/Å
point 4
DAV:  12    -0.701182205698E+03   -0.92623E-07   -0.40318E-06  1504   0.685E-03
   1 F= -.70118221E+03 E0= -.70118221E+03  d E =-.191597E-14
  in kB      -0.17671    -0.21886   -27.32175     0.08823     0.08033    -0.07512
  largest force 51.7 meV/Å
point 5
DAV:   9    -0.701185493260E+03    0.16751E-05   -0.11415E-05  2064   0.913E-03
   1 F= -.70118549E+03 E0= -.70118549E+03  d E =-.569640E-14
  in kB      -0.41146    -0.16330   -26.97870     0.01583     0.39862    -0.03709
  largest force 27.8 meV/Å
point 6
DAV:   8    -0.701186436320E+03   -0.24483E-05   -0.18868E-05  2456   0.124E-02
   1 F= -.70118644E+03 E0= -.70118644E+03  d E =-.202259E-15
  in kB      -0.21891    -0.19272   -27.01095    -0.00687     0.17911     0.07643
  largest force 17.6 meV/Å
point 7
DAV:   8    -0.701186712644E+03   -0.14168E-05   -0.16354E-05  2280   0.977E-03
   1 F= -.70118671E+03 E0= -.70118671E+03  d E =-.435722E-15
  in kB      -0.12126    -0.23295   -26.93605     0.00292     0.10276    -0.03824
  largest force 10.7 meV/Å
point 8
DAV:   6    -0.701186949766E+03   -0.11540E-05   -0.24742E-05  2488   0.200E-02
   1 F= -.70118695E+03 E0= -.70118695E+03  d E =-.112596E-14
  in kB      -0.21989    -0.20502   -26.94630    -0.00145     0.18767     0.01112
  largest force 5.1 meV/Å
```

The last point's cell, positions and forces are:

```
  volume of cell :     1568.89
      direct lattice vectors                 reciprocal lattice vectors
     7.059331736  0.046587705 -0.004813319     0.141665902 -0.002153861 -0.007011330
     0.164188658 11.442795046 -0.197716512    -0.000576341  0.087413127  0.000788319
     0.958883811 -0.168871070 19.426394320     0.000029235  0.000889133  0.051482643

 POSITION                                       TOTAL-FORCE (eV/Angst)
 -----------------------------------------------------------------------------------
      2.37749      1.13888      9.87088         0.000218     -0.000004      0.000205
      3.69278      2.94417      9.82094        -0.000682     -0.000541      0.000065
      2.48291      8.79640     10.94687        -0.000024     -0.001316      0.003234
      7.10241      8.65343      8.80361         0.001283     -0.001450     -0.000478
      3.49662     10.21043      8.21166        -0.000248      0.000258     -0.000638
      5.74411     11.32186     10.14891        -0.000186      0.000110     -0.000246
      7.50497      4.44276      9.39142         0.000014      0.000212      0.000154
      3.88824      6.75289      8.78749         0.001046      0.000315     -0.000135
      2.91002      5.25961     11.33966         0.000550     -0.000151     -0.001021
      6.69021      9.14185      6.38523         0.001204      0.000694     -0.001830
      7.19232      6.10612     14.38137        -0.000751     -0.000583     -0.000138
      2.72936      8.43667      1.94145         0.001310      0.001123     -0.002292
      7.27354      3.72313     19.02541        -0.000483     -0.000420      0.000081
      7.20244      7.18049     17.91879         0.000474      0.001032     -0.000281
      2.58259      1.62611      4.48125         0.000054      0.000204      0.000183
      3.64334      5.80571     13.62462         0.000370      0.000023      0.000981
      2.98721      9.85727      5.77038        -0.000176     -0.001867      0.001654
      6.33697      5.07675      3.47268         0.001086      0.001118     -0.000542
      5.29553      0.59966     12.66809         0.000807     -0.000720      0.000189
      3.70242      3.77205     19.06037         0.000514      0.000098      0.000014
      3.64566     10.76076     16.38506        -0.000239     -0.000194     -0.000133
      7.21937     10.47138     16.27843        -0.000489      0.000202     -0.000592
      2.88289      4.91738      3.24532        -0.000643      0.000213      0.000429
      2.60929      9.09597     13.34090         0.003708     -0.001092     -0.003330
      6.12932      1.48591      4.37397         0.000530      0.001344      0.000873
      0.64331      3.76422      7.00393        -0.000059      0.000203      0.001297
      2.65536      0.44567      0.78854         0.001077     -0.000902      0.002208
      6.13567      0.47349      0.83318         0.000107      0.000339      0.000076
      3.77635      7.19675     17.61959        -0.000046     -0.000892      0.001547
      7.41646      2.51864     15.45825        -0.000399      0.000676     -0.000009
      6.38515      8.51969      2.19798        -0.000002      0.000574     -0.001003
      3.92969      2.76853     15.36001        -0.000577     -0.001101     -0.000620
      3.81879      6.57360      6.34342        -0.000961     -0.002308      0.003564
      1.25494     10.82416      9.70077        -0.000380     -0.000648     -0.000580
      1.47736      6.72297      9.75748         0.000457      0.004462      0.000370
      4.99160      4.65021      9.84703         0.000484      0.000464      0.002855
      4.14828      1.25333      8.43594        -0.000949     -0.000895     -0.002179
      4.84605      8.88354      9.92800        -0.000991     -0.001992     -0.001922
      1.83247      2.84048     11.18935         0.000433     -0.000393      0.001481
      5.45411      1.42920     17.76311        -0.000321     -0.000720      0.000315
      4.45218     10.79313      2.99213         0.000067      0.000640     -0.001519
      5.26063      8.32881     15.14891        -0.001210      0.000159     -0.001721
      0.72116      0.62830      6.83640         0.000604     -0.000664      0.001128
      4.61592      6.16302      0.90306         0.001292      0.000790     -0.001790
      0.93968      2.77452      2.04568        -0.000200      0.000362     -0.000503
      4.50180      3.65660      6.02407        -0.001073      0.002161      0.001480
      2.21324      0.64830     13.84190        -0.000983      0.000132      0.000156
      1.93543      9.46437     18.77983        -0.000025     -0.000306      0.000665
      1.94748      4.89279     16.59556        -0.000249      0.000407      0.000041
      1.27790      7.23466      4.48552        -0.004109      0.000420      0.000289
      5.89676      3.72393     12.94531        -0.001235      0.000424     -0.002033
 -----------------------------------------------------------------------------------
    total drift:                               -0.006143      0.003087      0.000889
```

The levels, in eV, are:

```
on the mesh  k = 0.0000 0.0000 0.0000  highest filled 3.0524  lowest empty 5.1289
on the mesh  k = 0.3333 0.0000 0.0000  highest filled 2.8701  lowest empty 5.1274
```

The gap is 5.1274 − 3.0524 = 2.0750 eV.

Step 4:

```
point 1
DAV:  13    -0.699755514835E+03   -0.15636E-07   -0.12787E-06  1432   0.489E-03
   1 F= -.69975551E+03 E0= -.69975551E+03  d E =-.194103E-25
  in kB      -6.71118    -7.76586   -45.78898     0.61710    -1.24874    -0.03004
  largest force 311.6 meV/Å
point 2
DAV:  12    -0.700003920923E+03    0.50579E-06   -0.61335E-06  1736   0.880E-03
   1 F= -.70000392E+03 E0= -.70000392E+03  d E =-.414932E-34
  in kB      -0.37587    -1.17482   -36.50679     0.24463    -0.58797    -0.11753
  largest force 63.6 meV/Å
point 3
DAV:  12    -0.700084420625E+03   -0.28025E-06   -0.81758E-06  2016   0.718E-03
   1 F= -.70008442E+03 E0= -.70008442E+03  d E =-.353194E-14
  in kB       0.21411    -0.17314   -32.11346     0.05666    -0.38736    -0.03713
  largest force 50.0 meV/Å
point 4
DAV:  12    -0.700124531226E+03    0.17521E-05   -0.16832E-05  2280   0.102E-02
   1 F= -.70012453E+03 E0= -.70012453E+03  d E =-.327000E-14
  in kB      -0.21101    -0.12550   -29.55015     0.00122     0.04571     0.06727
  largest force 57.7 meV/Å
point 5
DAV:  12    -0.700142526720E+03    0.70871E-06   -0.74359E-06  1840   0.851E-03
   1 F= -.70014253E+03 E0= -.70014253E+03  d E =-.305442E-13
  in kB      -0.22945    -0.04939   -27.37283    -0.11413     0.24325     0.18541
  largest force 44.5 meV/Å
point 6
DAV:  11    -0.700149233724E+03    0.13191E-06   -0.14451E-05  2272   0.129E-02
   1 F= -.70014923E+03 E0= -.70014923E+03  d E =-.147966E-12
  in kB      -0.30637    -0.18524   -26.50428     0.05957     0.18634    -0.10107
  largest force 98.3 meV/Å
point 7
DAV:  10    -0.700158758083E+03   -0.10594E-05   -0.21804E-05  2480   0.143E-02
   1 F= -.70015876E+03 E0= -.70015876E+03  d E =-.418590E-12
  in kB      -0.35803    -0.18595   -26.79659    -0.00461     0.33157     0.09029
  largest force 59.1 meV/Å
point 8
DAV:  11    -0.700165213770E+03    0.10292E-05   -0.59042E-06  1640   0.902E-03
   1 F= -.70016521E+03 E0= -.70016521E+03  d E =-.774475E-13
  in kB      -0.35844    -0.20269   -27.12391    -0.14207     0.15640     0.14685
  largest force 65.2 meV/Å
point 9
DAV:   9    -0.700169589856E+03   -0.13729E-05   -0.10936E-05  2080   0.979E-03
   1 F= -.70016959E+03 E0= -.70016959E+03  d E =-.526358E-12
  in kB      -0.30649    -0.20235   -27.56641    -0.01220     0.16780     0.11612
  largest force 57.5 meV/Å
point 10
DAV:   9    -0.700170791325E+03   -0.76419E-07   -0.17842E-06  1408   0.591E-03
   1 F= -.70017079E+03 E0= -.70017079E+03  d E =-.570793E-12
  in kB      -0.15120    -0.11347   -27.26140     0.04389     0.23277    -0.00416
  largest force 24.1 meV/Å
point 11
DAV:   8    -0.700171400872E+03    0.50648E-06   -0.44041E-06  1512   0.907E-03
   1 F= -.70017140E+03 E0= -.70017140E+03  d E =-.473410E-11
  in kB      -0.16803    -0.18216   -27.38816     0.02286     0.22750    -0.07852
  largest force 26.6 meV/Å
point 12
DAV:   9    -0.700171411413E+03    0.43435E-06   -0.22009E-06  1448   0.626E-03
   1 F= -.70017141E+03 E0= -.70017141E+03  d E =-.539417E-11
  in kB      -0.18208    -0.22495   -27.38697    -0.06198     0.20851     0.08725
  largest force 23.1 meV/Å
point 13
DAV:   8    -0.700171755604E+03    0.95126E-07   -0.54583E-06  1704   0.972E-03
   1 F= -.70017176E+03 E0= -.70017176E+03  d E =-.108425E-10
  in kB      -0.18568    -0.15547   -27.40487    -0.00157     0.24487    -0.01158
  largest force 7.5 meV/Å
```

The last point's cell, positions and forces are:

```
  volume of cell :     1608.82
      direct lattice vectors                 reciprocal lattice vectors
     7.042685547  0.060252634 -0.002340461     0.142011159 -0.002588951 -0.006858002
     0.186558989 11.317112416 -0.409156014    -0.000756019  0.088458550  0.002332402
     0.966274552 -0.524543726 20.207021877     0.000001140  0.001790827  0.049534180

 POSITION                                       TOTAL-FORCE (eV/Angst)
 -----------------------------------------------------------------------------------
      2.36320      0.99752     10.10991        -0.000048     -0.000188      0.000249
      3.74195      2.76936     10.16886         0.000032      0.000349      0.000161
      2.48670      8.65349     11.08112        -0.000024     -0.000115     -0.002018
      7.11212      8.34569      8.99434        -0.001398      0.000870     -0.005392
      3.53172      9.95261      8.25049        -0.000254     -0.000590     -0.000042
      5.58484     -0.18559     10.60112         0.000184     -0.000465      0.000033
      7.50935      4.21761      9.70979        -0.000172     -0.000283      0.001775
      3.87200      6.47403      9.11584         0.000233      0.000466      0.000115
      2.93632      5.04504     11.68885         0.000674     -0.000093      0.001638
      6.75671      8.72278      6.58163         0.001191     -0.002018      0.005425
      7.14911      5.88122     15.23996        -0.001488      0.001796      0.000404
      2.60990      8.23237      1.74793        -0.001385     -0.000380     -0.001755
      7.28421      3.17315     19.83804        -0.000147     -0.000224      0.000411
      7.42292      6.64780     19.14618        -0.004853     -0.001674      0.002246
      2.50623      1.46400      4.60925        -0.000689     -0.001166      0.000237
      3.61794      5.58001     13.96311        -0.001571     -0.001434     -0.004818
      3.08120      9.60605      5.75449         0.000674      0.000418      0.001593
      6.39997      4.82701      3.64594         0.000729     -0.002325      0.002070
      5.36950      0.57486     12.95534        -0.000741     -0.000363      0.001712
      3.71357      3.43399     19.85778         0.000115      0.001216     -0.000529
      3.50472     10.53955     16.63871         0.000993      0.000522      0.000523
      7.00617      9.82736     16.97168         0.000123     -0.000543     -0.001021
      2.94713      4.69162      3.37162         0.000128      0.000407     -0.000695
      2.53691      8.99667     13.48047        -0.000989      0.000478      0.003065
      6.09824      1.26319      4.50083        -0.000030     -0.000831     -0.000032
      0.55783      3.49020      7.31543        -0.001109     -0.001083     -0.001810
      2.71467      0.44276      0.67670         0.000080      0.000695     -0.001030
      6.15155      0.31124      0.87759         0.001243     -0.000309     -0.000268
      3.86731      6.86690     17.82835         0.000331      0.002762     -0.006340
      7.46982      2.17139     16.01059        -0.000238      0.000498     -0.000018
      6.22410      8.26497      2.68995        -0.001208      0.001375      0.002045
      4.05713      2.67105     15.97357        -0.000428      0.000456     -0.000727
      3.67002      6.26655      6.66999        -0.000588     -0.000131     -0.000631
      1.26679     10.56709      9.68097        -0.000412     -0.000530     -0.000826
      1.47087      6.48386     10.13807         0.000182      0.000856      0.000719
      5.04697      4.46490     10.30507        -0.001137     -0.000538      0.000333
      4.13016      1.14480      8.67493        -0.000218      0.000543     -0.000683
      4.83971      8.69863     10.05909         0.000811     -0.000936      0.000098
      1.85206      2.63769     11.51545        -0.000904      0.002022     -0.001743
      5.44538      1.09490     18.40701        -0.000094      0.003087     -0.001308
      4.36894     10.60423      2.77449         0.001223     -0.003412      0.001923
      5.03229      8.09034     15.30137         0.002668      0.002585      0.001459
      0.67428      0.37928      7.01907        -0.000430     -0.000993     -0.000113
      4.71222      5.97365      1.13497         0.002062      0.000542      0.002605
      0.94226      2.59741      2.10031         0.000762      0.000263      0.001180
      4.50397      3.42659      6.14916         0.001020     -0.000427      0.002633
      2.43733      0.68791     14.19740         0.000118     -0.001435      0.002510
      2.08805      9.05161     19.12973         0.004397      0.004526     -0.003952
      1.90680      4.49845     17.42969         0.000775     -0.001768     -0.001688
      1.37836      7.05797      4.55145        -0.000161     -0.001838     -0.000134
      6.04175      3.65090     13.41465        -0.000029     -0.000639      0.000411
 -----------------------------------------------------------------------------------
    total drift:                                0.001546     -0.001303     -0.010153
```

The levels, in eV, are:

```
on the mesh  k = 0.0000 0.0000 0.0000  highest filled 2.9772  lowest empty 4.9218
```

The gap is 4.9218 − 2.9772 = 1.9446 eV.

Step 5:

```
point 1
DAV:  11    -0.698703998275E+03   -0.18238E-06   -0.90656E-06  2016   0.806E-03
   1 F= -.69870400E+03 E0= -.69870400E+03  d E =-.219958E-24
  in kB      -6.75555    -7.65932   -45.29580     0.68544    -1.48566    -0.19983
  largest force 292.8 meV/Å
point 2
DAV:  10    -0.698930649884E+03   -0.23792E-05   -0.98806E-06  2048   0.111E-02
   1 F= -.69893065E+03 E0= -.69893065E+03  d E =-.111642E-29
  in kB      -1.12376    -1.85624   -37.57363     0.28204    -0.57567    -0.31912
  largest force 76.6 meV/Å
point 3
DAV:  11    -0.699007398766E+03    0.68988E-06   -0.13708E-05  2256   0.122E-02
   1 F= -.69900740E+03 E0= -.69900740E+03  d E =-.780053E-12
  in kB      -0.11704    -0.32795   -32.23273     0.05547    -0.20350     0.02750
  largest force 56.1 meV/Å
point 4
DAV:  12    -0.699027583843E+03    0.16572E-05   -0.23755E-06  1464   0.905E-03
   1 F= -.69902758E+03 E0= -.69902758E+03  d E =-.395123E-32
  in kB      -0.12109     0.05220   -30.33210    -0.03917     0.17654     0.03187
  largest force 51.3 meV/Å
point 5
DAV:  11    -0.699035241872E+03    0.17264E-05   -0.21514E-06  1432   0.695E-03
   1 F= -.69903524E+03 E0= -.69903524E+03  d E =-.886620E-30
  in kB      -0.24000    -0.09141   -29.46447    -0.05056     0.19836    -0.01999
  largest force 35.8 meV/Å
point 6
DAV:  11    -0.699046042349E+03    0.24320E-05   -0.76785E-06  2056   0.933E-03
   1 F= -.69904604E+03 E0= -.69904604E+03  d E =-.483125E-11
  in kB      -0.23815    -0.24201   -28.66708    -0.01247     0.27854    -0.05381
  largest force 55.2 meV/Å
point 7
DAV:  11    -0.699064163359E+03    0.20791E-05   -0.65237E-06  1912   0.955E-03
   1 F= -.69906416E+03 E0= -.69906416E+03  d E =-.158924E-15
  in kB      -0.27221    -0.44701   -28.26450     0.04015     0.19481    -0.04180
  largest force 95.8 meV/Å
point 8
DAV:  11    -0.699098847171E+03    0.18355E-05   -0.56724E-06  1864   0.901E-03
   1 F= -.69909885E+03 E0= -.69909885E+03  d E =-.166106E-22
  in kB      -0.28626    -0.56368   -28.11116     0.13369    -0.00040    -0.02886
  largest force 94.7 meV/Å
point 9
DAV:  11    -0.699145678749E+03    0.29684E-06   -0.45373E-06  1840   0.847E-03
   1 F= -.69914568E+03 E0= -.69914568E+03  d E =-.830393E-25
  in kB      -0.32668    -0.54490   -27.59813     0.08581    -0.19981     0.01258
  largest force 108.7 meV/Å
point 10
DAV:  10    -0.699197538240E+03   -0.10925E-05   -0.11849E-05  2184   0.102E-02
   1 F= -.69919754E+03 E0= -.69919754E+03  d E =-.471804E-29
  in kB      -0.08726    -0.19378   -26.81911     0.04951    -0.05894     0.18693
  largest force 94.5 meV/Å
point 11
DAV:  11    -0.699247039015E+03    0.29641E-06   -0.26047E-06  1624   0.720E-03
   1 F= -.69924704E+03 E0= -.69924704E+03  d E =-.417714E-32
  in kB      -0.06591     0.15887   -25.67471     0.01814     0.05811     0.10144
  largest force 102.3 meV/Å
point 12
DAV:  11    -0.699300791399E+03    0.11730E-05   -0.12488E-05  2152   0.104E-02
   1 F= -.69930079E+03 E0= -.69930079E+03  d E =-.287039E-13
  in kB      -0.25070    -0.00588   -24.75301    -0.02469    -0.12031     0.17145
  largest force 116.3 meV/Å
point 13
DAV:  13    -0.699354244966E+03   -0.14546E-06   -0.20788E-06  1504   0.676E-03
   1 F= -.69935424E+03 E0= -.69935424E+03  d E =-.176288E-19
  in kB      -0.15489    -0.00865   -23.49341    -0.02890     0.10540     0.15641
  largest force 108.1 meV/Å
point 14
DAV:  13    -0.699395788718E+03    0.19368E-05   -0.72577E-06  1872   0.875E-03
   1 F= -.69939579E+03 E0= -.69939579E+03  d E =-.337208E-25
  in kB      -0.43493    -0.06685   -23.10773    -0.04571    -0.23192     0.18137
  largest force 131.0 meV/Å
point 15
DAV:  11    -0.699435493708E+03    0.22884E-05   -0.14952E-05  2392   0.132E-02
   1 F= -.69943549E+03 E0= -.69943549E+03  d E =-.168880E-31
  in kB      -0.43639    -0.34619   -22.64653    -0.06685     0.18125     0.16759
  largest force 137.4 meV/Å
point 16
DAV:  13    -0.699465574962E+03    0.15582E-05   -0.10231E-05  2128   0.102E-02
   1 F= -.69946557E+03 E0= -.69946557E+03  d E =-.231895E-27
  in kB       0.00640    -0.19095   -22.06755    -0.18916     0.14267     0.57023
  largest force 83.2 meV/Å
point 17
DAV:  14    -0.699462916728E+03   -0.73691E-06   -0.12367E-05  2200   0.876E-03
   1 F= -.69946292E+03 E0= -.69946292E+03  d E =-.135581E-28
  in kB      -0.44843    -0.93125   -22.12143     0.05112     0.13902     0.24964
  largest force 202.8 meV/Å
point 18
DAV:  13    -0.699478432281E+03    0.81292E-06   -0.14388E-05  2160   0.969E-03
   1 F= -.69947843E+03 E0= -.69947843E+03  d E =-.982582E-24
  in kB      -0.09152    -0.10232   -22.29161    -0.12025     0.35026     0.34738
  largest force 62.7 meV/Å
```

The last point's cell, positions and forces are:

```
  volume of cell :     1647.04
      direct lattice vectors                 reciprocal lattice vectors
     7.035387438  0.061711275 -0.253977017     0.142104298 -0.002703633 -0.001606657
     0.204976681 11.181403378 -0.686110906    -0.000634039  0.089705591  0.004233192
     0.218530506 -0.989104400 20.992847458     0.001698493  0.002899146  0.047754188

 POSITION                                       TOTAL-FORCE (eV/Angst)
 -----------------------------------------------------------------------------------
      2.31483      0.71853     10.05688         0.001030      0.002259      0.003395
      3.66801      2.53343      9.99145         0.005766      0.002996     -0.000950
      2.48568      8.59220     11.21562         0.009229      0.008620     -0.015666
      6.98630      7.96250      8.91607        -0.000761      0.002727     -0.006079
      3.39650      9.56441      8.03949         0.005282      0.005967      0.005846
      5.52417     -0.25018     10.53041         0.002638     -0.011829     -0.021326
      0.43575      4.03398      9.66387         0.004658      0.001691     -0.043911
      3.57470      6.33942      9.22097        -0.010260     -0.013451      0.007897
      3.05131      4.63468     11.62486         0.006970      0.004412     -0.027553
      6.49340      8.22097      6.47338         0.004198      0.007993      0.007440
      6.73773      5.87981     15.66209         0.008512     -0.000215      0.008064
      2.27166      7.91240      1.66637        -0.006136      0.004435     -0.003258
      6.14477      2.40564     20.50305        -0.001831      0.002172     -0.006257
      6.19256      5.79542     19.57591        -0.011090     -0.007416     -0.003362
      2.16615      1.30056      4.79408        -0.002307      0.001643     -0.002728
      3.55898      4.69478     14.01201        -0.002991      0.003535      0.030055
      2.79072      9.26893      5.56892         0.007372      0.008892     -0.029417
      6.01813      4.66772      3.53374        -0.011544     -0.004921     -0.002572
      5.38173      1.06379     12.54895        -0.003728      0.039281      0.043983
      2.25342      3.69858     -0.19151        -0.012221      0.002740      0.001658
      2.35275      9.55053     17.56512        -0.011745     -0.009775      0.006530
      5.88259      9.19670     17.60493         0.000753     -0.006400     -0.001414
      2.64924      4.47135      3.39758        -0.000612     -0.000351      0.001671
      2.86905      9.17628     13.57991         0.004590      0.005444      0.007182
      5.73702      1.16348      4.53230         0.008446     -0.002776      0.004974
      0.42442      3.34468      7.31844         0.008692      0.020567      0.034856
      2.21231      0.19500      0.98936        -0.007281     -0.007827      0.031933
      5.70061      0.06517      1.00698        -0.006187      0.013067     -0.012638
      2.73830      5.98558     18.62389         0.001193     -0.007167     -0.007737
      0.26030      2.25060     15.51186         0.000144     -0.030733     -0.036013
      5.93633      8.03460      2.34744         0.000837     -0.014863     -0.013731
      3.49252      2.14126     17.18051         0.009417     -0.000465      0.022280
      2.99194      6.07255      6.86203        -0.003526      0.010674     -0.015849
      1.19134     10.19201      9.51228         0.006733      0.010907      0.015364
      1.31801      6.29369     10.70373        -0.040198     -0.026440      0.040231
      4.95332      4.27512      9.94046         0.006264     -0.002345      0.008498
      4.00708      0.87306      8.54268         0.000538     -0.002571      0.013104
      4.73315      8.50591      9.95962         0.002544      0.016603     -0.001285
      1.78368      2.40753     11.31818         0.013932     -0.009372      0.014575
      4.10921      0.28609     19.60274        -0.006307     -0.028612     -0.003998
      4.01766     10.29524      2.69946        -0.020701      0.001531      0.011344
      3.98877      7.33500     16.12742        -0.015332     -0.005856      0.023545
      0.38173      0.17345      7.21110        -0.004667      0.005800     -0.011773
      4.33363      5.70000      0.96834        -0.001701      0.004055     -0.000043
      0.52510      2.39979      2.34309         0.005712     -0.019586     -0.004182
      4.20513      3.33913      6.26480         0.003638      0.000043     -0.025049
      2.83862      1.15116     14.29269         0.016713      0.000911     -0.048793
      0.90312      8.16431     19.95184         0.022397      0.011632      0.000851
      0.79021      3.67658     18.17940        -0.009709      0.012803      0.034926
      1.04536      6.80778      4.48706         0.012114      0.010319      0.005914
      6.60521      4.25027     12.93187         0.010523     -0.010745     -0.040531
 -----------------------------------------------------------------------------------
    total drift:                               -0.012415     -0.007125      0.002961
```

The levels, in eV, are:

```
on the mesh  k = 0.0000 0.0000 0.0000  highest filled 2.7030  lowest empty 4.6963
```

The gap is 4.6963 − 2.7030 = 1.9933 eV.

The table follows the longest of each kind of bond that the unstrained crystal has, which are the contacts within 1.2 times an atom's nearest distance and under 1 Å longer than the sum of the covalent radii, or else under 1.1 times that sum, counting only a cation's distances to anions. Together, the steps are:

| strain (%) | stress (GPa) | energy (meV/atom) | volume (Å³/atom) | space group | gap on the mesh (eV) | longest Ba–As (Å) | longest Ba–Cl (Å) | longest Be–As (Å) | longest Mg–As (Å) | longest Mg–Cl (Å) |
| --- | --- | --- | --- | --- | --- | --- | --- | --- | --- | --- |
| 0.00 | -0.007 | 0.00 | 28.403 | P1 | 2.233 | 3.653 | 3.729 | 2.274 | 2.731 | 2.479 |
| 4.00 | 1.329 | 4.82 | 29.021 | P1 | 2.227 | 3.690 | 3.830 | 2.285 | 2.743 | 2.497 |
| 8.16 | 2.270 | 17.84 | 29.821 | P1 | 2.149 | 3.982 | 4.301 | 2.298 | 2.747 | 2.505 |
| 12.49 | 2.665 | 36.58 | 30.763 | P1 | 2.075 | 4.291 | 4.938 | 2.312 | 2.760 | 2.519 |
| 17.02 | 2.712 | 56.48 | 31.546 | P1 | 1.945 | 4.558 | 5.272 | 2.324 | 2.756 | 2.560 |
| 21.79 | 2.201 | 70.08 | 32.295 | P1 | 1.993 | 4.978 | 6.776 | 2.308 | 2.741 | 2.561 |

At step 5 the atoms were still moving when the relaxation stopped, with a force of 63 meV/Å, so that row is no relaxed state. In the relaxed steps the other five stresses stay within 0.025 GPa of the unstrained cell's. The first step's rise in stress over its strain is 33.4 GPa, where the elastic tensor, calculated separately, gives 36.7 for a very small one. The work of a step is the mean of stress times volume at its two ends, times its logarithmic strain, summed over the components. Up to step 4 that comes to 56.7 meV per atom, against a rise in energy of 56.5.

The stress was at its highest in the last relaxed step, and the next step did not settle, so that stress, 2.71 GPa at a strain of 17.0%, is only a lower bound on this path's strength. By the last relaxed step a new bond has formed, Ba–Cl, from 3.97 Å at rest to 3.22, so the structure is rearranging and not only stretching. A contact that was no bond at rest counts as a new one once it comes from beyond 1.25 to within 1.15 times its atom's nearest distance at rest, or from beyond 1.5 to within 1.2, if it is then under 1 Å longer than the sum of the covalent radii.

### The shear on (0 0 −1) along [1 0 0]

In Cartesian axes the plane's normal is (0.00, 0.00, -1.00), and the side that it faces slides along (1.00, 0.00, 0.00). Each step adds a strain of 5.3% to the last cell. Step 5, where the stress falls, started without a guess.

Step 1:

```
point 1
DAV:  11    -0.702908052269E+03    0.10052E-05   -0.10107E-05  1960   0.112E-02
   1 F= -.70290805E+03 E0= -.70290805E+03  d E =-.722617E-25
  in kB      -0.27208    -0.35269    -0.28083    -0.06267     0.01896     5.98970
  largest force 25.9 meV/Å
point 2
DAV:   9    -0.702909991905E+03   -0.13708E-05   -0.37943E-06  1656   0.757E-03
   1 F= -.70290999E+03 E0= -.70290999E+03  d E =-.997361E-25
  in kB      -0.18163    -0.16359    -0.18735     0.01198    -0.02613     6.11063
  largest force 5.9 meV/Å
```

The last point's cell, positions and forces are:

```
  volume of cell :     1451.11
      direct lattice vectors                 reciprocal lattice vectors
     7.135414829 -0.005587853  0.000096607     0.140145292 -0.000940443 -0.000491028
     0.078817890 11.753334359 -0.015037610     0.000066637  0.085080944 -0.000662739
     0.061527525  0.134731146 17.302659758    -0.000000725  0.000073948  0.057794009

 POSITION                                       TOTAL-FORCE (eV/Angst)
 -----------------------------------------------------------------------------------
      2.08016      1.27980      9.03836        -0.001312     -0.000170     -0.000735
      3.15184      3.20293      8.64499        -0.001016      0.001915      0.002892
      1.91075      8.95336     10.04658         0.001623      0.000713      0.000606
      6.63672      9.18179      8.03654        -0.002232     -0.001069      0.000469
      3.06955     10.66998      7.74533        -0.000141     -0.001395     -0.000457
      5.36533     11.64409      9.54737         0.000803     -0.002977     -0.000020
      6.99560      4.85714      8.22408         0.000772      0.000885     -0.000677
      3.66542      7.26620      7.73258        -0.000416     -0.000648      0.001457
      2.30362      5.54539      9.93593         0.001275      0.000777      0.000289
      6.14974      9.98777      5.76450         0.000960      0.000139      0.001049
      6.53061      6.30816     12.29412        -0.002154     -0.004654      0.002855
      2.63799      8.61568      2.07224        -0.000085     -0.000003     -0.000087
      6.32365      4.20958     16.90318         0.001833     -0.000353     -0.001101
      6.42465      7.64248     15.77007         0.000991     -0.000070     -0.000169
      2.45255      1.66554      4.15263         0.000203      0.000636      0.001307
      3.06102      6.12514     12.12239        -0.001223     -0.000558     -0.001731
      2.36305     10.18215      5.51185         0.002308      0.003916      0.001090
      6.16953      5.19434      3.06289        -0.000850      0.000038      0.000151
      4.82627      0.51367     11.78473        -0.001396      0.001638     -0.001641
      2.82627      4.09835     16.96476         0.000722     -0.000070      0.000098
      3.04913     11.11469     14.77548         0.002512      0.000834     -0.000620
      6.53806     11.05552     14.60074         0.000890      0.001189     -0.000614
      2.52460      5.16954      2.98960        -0.001472     -0.000687      0.000238
      1.60287      9.19277     12.36621        -0.000087     -0.000740     -0.001135
      5.87176      1.71289      3.92405        -0.000386      0.000804      0.000452
      0.41906      4.18302      5.98285         0.000149     -0.001258      0.000901
      2.66638      0.42689      0.83145         0.001179      0.000895     -0.000010
      6.27152      0.30549      0.83734        -0.000687      0.000896      0.000609
      2.94039      7.66410     15.65380         0.000474     -0.000669     -0.000412
      6.74988      2.76991     13.83887         0.000214      0.000571      0.000055
      6.29252      8.68225      2.12607        -0.001086     -0.000554      0.000225
      3.01627      2.94536     13.60161         0.000579      0.000101      0.000273
      4.11474      7.14987      5.38715        -0.000126     -0.000303     -0.000394
      0.83684     11.24981      9.20481        -0.000595      0.000432     -0.000331
      1.08417      7.17903      8.24917        -0.001517     -0.001990     -0.000576
      4.43981      4.93447      8.51466         0.003193     -0.002036      0.000169
      3.94591      1.34158      7.76521        -0.000302     -0.000592      0.000533
      4.44438      9.17196      9.37650        -0.002329      0.001970     -0.000902
      1.20912      3.14151      9.84383        -0.001057     -0.000134     -0.000803
      4.65100      1.68803     15.89304        -0.001033      0.000213     -0.001039
      4.37982     10.93654      3.13679         0.002605      0.000427     -0.002955
      4.75627      8.77851     13.24712        -0.001479      0.002067      0.000185
      0.39717      1.03705      6.29801        -0.000865      0.001468     -0.001377
      4.49708      6.38464      0.79208         0.000337     -0.001850      0.000940
      0.82040      2.83978      1.82608         0.001033      0.000806      0.000599
      4.24353      3.99496      5.26344        -0.000448      0.000246     -0.001223
      1.27629      0.57037     12.50125         0.001352      0.000878      0.001228
      1.07659      9.92268     16.94062        -0.001997      0.002032      0.000869
      1.14767      5.35473     14.63028         0.002215     -0.001256     -0.000224
      0.88160      7.38087      4.47239         0.000226     -0.001486     -0.000415
      5.11195      3.74087     11.50529        -0.002156     -0.000963      0.000109
 -----------------------------------------------------------------------------------
    total drift:                               -0.001050     -0.000337     -0.000152
```

The levels, in eV, are:

```
on the mesh  k = 0.0000 0.0000 0.0000  highest filled 3.0745  lowest empty 5.6802
on the mesh  k = 0.3333 0.0000 0.0000  highest filled 3.0079  lowest empty 5.3668
```

The gap is 5.3668 − 3.0745 = 2.2923 eV.

Step 2:

```
point 1
DAV:  10    -0.702466677176E+03    0.21742E-05   -0.12253E-05  2104   0.128E-02
   1 F= -.70246668E+03 E0= -.70246668E+03  d E =-.384762E-30
  in kB      -0.14899    -0.18182    -0.18267     0.10656     0.04942    11.97046
  largest force 27.0 meV/Å
point 2
DAV:   9    -0.702468476620E+03    0.14716E-06   -0.19363E-06  1488   0.665E-03
   1 F= -.70246848E+03 E0= -.70246848E+03  d E =-.138333E-20
  in kB      -0.23846    -0.22560    -0.27696    -0.00929    -0.02935    12.03558
  largest force 13.1 meV/Å
point 3
DAV:   7    -0.702468579433E+03    0.23211E-05   -0.57822E-06  1696   0.114E-02
   1 F= -.70246858E+03 E0= -.70246858E+03  d E =-.131947E-18
  in kB      -0.24358    -0.22886    -0.23406     0.00447     0.01985    12.03479
  largest force 5.2 meV/Å
```

The last point's cell, positions and forces are:

```
  volume of cell :     1459.70
      direct lattice vectors                 reciprocal lattice vectors
     7.131755218  0.000650467  0.000111439     0.140217923 -0.001039039  0.006947396
     0.089806635 11.773164359 -0.051777380    -0.000007741  0.084937261 -0.000393218
    -0.860764729  0.080404088 17.384670212    -0.000000922  0.000252978  0.057520727

 POSITION                                       TOTAL-FORCE (eV/Angst)
 -----------------------------------------------------------------------------------
      1.61796      1.27333      9.08765         0.000562      0.000387     -0.000299
      2.68316      3.19001      8.67078         0.000109     -0.001609     -0.001588
      1.44108      8.97333     10.01296         0.000327     -0.000004     -0.000143
      6.18040      9.17489      8.02138        -0.000089     -0.000374      0.000183
      2.63491     10.66604      7.73153         0.000302      0.000335     -0.000422
      4.91125     11.66793      9.50591        -0.000178     -0.000322     -0.000825
      6.54552      4.82850      8.29658         0.000726      0.000842     -0.000879
      3.24234      7.24458      7.78013        -0.000037      0.000106      0.000126
      1.83362      5.55285      9.95654         0.000265      0.000296     -0.000152
      5.82910      9.98998      5.73522        -0.001576     -0.000058      0.000336
      5.84849      6.29611     12.35983         0.000732      0.000451      0.001113
      2.53659      8.59535      2.06099        -0.000537     -0.000381     -0.000093
      5.40247      4.21535     16.94878        -0.000204     -0.000255     -0.001048
      5.58194      7.57810     15.86774         0.000346     -0.000168      0.001082
      2.21958      1.64110      4.16901        -0.000887     -0.001006     -0.000132
      2.39863      6.08788     12.21021         0.000201     -0.000028     -0.000398
      2.06662     10.19103      5.45133        -0.001704     -0.001563     -0.000147
      5.99052      5.18800      3.10683        -0.000747     -0.001357     -0.000005
      4.31847      0.51519     11.77637         0.000468      0.002571      0.000066
      1.91585      4.00892     17.07634         0.000052     -0.000404      0.000047
      2.26907     11.07391     14.81597         0.000765      0.000566      0.000514
      5.76909     11.01931     14.60686         0.000151      0.000955     -0.000420
      2.35290      5.18700      2.97681        -0.001021     -0.000812     -0.000496
      0.99429      9.18416     12.31234         0.001019      0.000741      0.001008
      5.63014      1.75448      3.86242        -0.000883     -0.000503     -0.000620
      0.05140      4.13639      6.06957         0.000086      0.000587     -0.001608
      2.63273      0.46779      0.79914        -0.000430      0.000086     -0.000693
      6.23989      0.25907      0.86258        -0.000002     -0.000025     -0.000016
      2.09583      7.65415     15.70320         0.000076     -0.000159     -0.000131
      6.01960      2.70028     13.97472         0.001377      0.000321      0.000695
      6.18369      8.71619      2.10813        -0.001060     -0.000566      0.000285
      2.28934      2.89981     13.64327         0.001182      0.001401     -0.000081
      3.79500      7.13282      5.45551        -0.000058     -0.001863     -0.000307
      0.38163     11.26431      9.16023         0.000446      0.000135      0.000438
      0.64013      7.16532      8.24067        -0.000170     -0.000920      0.000132
      3.99002      4.91275      8.57654        -0.001139      0.000815      0.000408
      3.46869      1.33248      7.77564        -0.000548     -0.001560     -0.000812
      3.99334      9.18460      9.38189        -0.000751      0.000747      0.000266
      0.76995      3.13176      9.92395         0.000797     -0.000027      0.000785
      3.80449      1.63985     15.97465         0.001182      0.000322      0.000090
      4.21527     10.94776      3.10761        -0.000866     -0.000378      0.000240
      4.02565      8.71702     13.32896         0.000034      0.001149      0.000751
      0.10110      1.00683      6.26058        -0.000756     -0.000746     -0.000254
      4.45179      6.39625      0.79208        -0.000651      0.000033      0.000249
      0.71108      2.84220      1.81562        -0.000643     -0.000264     -0.000428
      3.97796      3.98378      5.29523        -0.000552     -0.001856      0.000267
      0.54175      0.52611     12.54346         0.001531      0.001424     -0.000497
      0.19486      9.89421     16.98276         0.000063      0.000486      0.000007
      0.37198      5.30225     14.70825         0.001225      0.000216      0.000026
      0.67668      7.38706      4.46681        -0.001118     -0.001888      0.001426
      4.44726      3.70402     11.59805         0.002582      0.004124      0.001953
 -----------------------------------------------------------------------------------
    total drift:                               -0.003794      0.000767      0.002710
```

The levels, in eV, are:

```
on the mesh  k = 0.0000 0.0000 0.0000  highest filled 3.0338  lowest empty 5.6716
on the mesh  k = 0.3333 0.0000 0.0000  highest filled 2.9684  lowest empty 5.4078
```

The gap is 5.4078 − 3.0338 = 2.3740 eV.

Step 3:

```
point 1
DAV:  11    -0.701758942637E+03    0.10884E-05   -0.85957E-06  1912   0.969E-03
   1 F= -.70175894E+03 E0= -.70175894E+03  d E =-.159140E-23
  in kB       0.00631    -0.13879    -0.25598     0.03566     0.08150    16.89518
  largest force 38.2 meV/Å
point 2
DAV:   9    -0.701760927917E+03   -0.57669E-07   -0.17096E-06  1416   0.710E-03
   1 F= -.70176093E+03 E0= -.70176093E+03  d E =-.584556E-13
  in kB      -0.19266    -0.12652    -0.12745    -0.01835    -0.01485    16.92505
  largest force 9.5 meV/Å
```

The last point's cell, positions and forces are:

```
  volume of cell :     1473.01
      direct lattice vectors                 reciprocal lattice vectors
     7.131976325  0.017466362  0.000112303     0.140216595 -0.001319405  0.014304184
     0.120271220 11.784294353 -0.091984463    -0.000207822  0.084859996 -0.000106784
    -1.787814124  0.017676340 17.526656998    -0.000001989  0.000445376  0.057055294

 POSITION                                       TOTAL-FORCE (eV/Angst)
 -----------------------------------------------------------------------------------
      1.15973      1.27051      9.13588         0.002092      0.002258      0.000576
      2.25245      3.17072      8.73410         0.000481     -0.002753     -0.000592
      1.00943      8.99616      9.99614        -0.003862      0.000337     -0.002000
      5.75731      9.16615      8.02184        -0.002058     -0.002864     -0.000724
      2.22811     10.65148      7.72397         0.001314     -0.000657      0.000131
      4.48451     11.69763      9.46343        -0.002077      0.002742     -0.002562
      6.12620      4.79345      8.40554         0.001329      0.000484      0.001583
      2.84860      7.21016      7.85558         0.000638      0.000092      0.001218
      1.38822      5.56527     10.01072        -0.000035      0.000629     -0.000612
      5.53036      9.95971      5.71322         0.001592      0.003220      0.001067
      5.16826      6.30762     12.51015        -0.002670      0.000616      0.000440
      2.41870      8.57267      2.04001        -0.000886     -0.000157     -0.000317
      4.47287      4.21304     17.05747        -0.000138     -0.001093      0.000219
      4.74735      7.52251     16.05387        -0.000454     -0.000514     -0.000249
      1.98074      1.59952      4.18489         0.000105      0.001089     -0.000187
      1.71874      6.06021     12.32767        -0.000739     -0.001753     -0.000045
      1.79056     10.17514      5.40699         0.001415      0.000358     -0.000907
      5.82144      5.17351      3.16852        -0.000028     -0.001302     -0.000140
      3.80468      0.55272     11.76252        -0.000521     -0.001143     -0.001193
      1.00194      3.92131     17.26632        -0.000500     -0.000281      0.000882
      1.49238     11.02952     14.91084        -0.000221      0.000658     -0.000669
      5.01020     10.98362     14.62655        -0.000379      0.001207     -0.000004
      2.18893      5.19356      2.98642         0.000238     -0.000558      0.001476
      0.42466      9.19578     12.26961        -0.001096     -0.000435     -0.001328
      5.38231      1.78815      3.79752         0.000263      0.001180      0.000953
     -0.32789      4.05500      6.18961        -0.000392      0.000500      0.001865
      2.60485      0.50854      0.76672         0.000311      0.000962     -0.000339
      6.22053      0.22072      0.88082         0.000086      0.001651     -0.000258
      1.25863      7.62831     15.81227         0.000128     -0.000877     -0.000149
      5.28762      2.62622     14.16262        -0.000449     -0.000336     -0.000223
      6.05926      8.74593      2.11892         0.000371     -0.000600      0.001397
      1.55718      2.87302     13.76416        -0.000487      0.000059     -0.000416
      3.48857      7.09037      5.55140         0.003934     -0.000389      0.004715
     -0.04917     11.27630      9.12150        -0.001736      0.000911     -0.000916
      0.22514      7.14008      8.25800        -0.002790     -0.002408     -0.000887
      3.57494      4.88474      8.69412        -0.001461     -0.000975     -0.000358
      2.99296      1.32238      7.78110        -0.002230     -0.001058     -0.004367
      3.57303      9.19935      9.39545         0.007236      0.004717      0.003979
      0.37544      3.12102     10.04391         0.002520     -0.003054      0.000087
      2.95444      1.59053     16.12177        -0.000294     -0.000998     -0.000461
      4.04722     10.94707      3.08319        -0.000338      0.000413     -0.000009
      3.28763      8.64144     13.49567        -0.000432     -0.000822     -0.001140
     -0.20426      0.94525      6.21452         0.002778      0.001034      0.000605
      4.40772      6.40989      0.81675         0.000535     -0.000523     -0.001303
      0.60347      2.84135      1.81078        -0.000375      0.001980      0.000173
      3.69957      3.95265      5.36037         0.000464     -0.000182      0.003067
     -0.15624      0.49864     12.60820        -0.000859      0.000004     -0.002142
     -0.66796      9.86907     17.05340         0.001608      0.000797     -0.001593
     -0.41686      5.23731     14.86889        -0.001662     -0.000762      0.000330
      0.46419      7.38055      4.47755         0.000742     -0.000922      0.002166
      3.76555      3.69802     11.76636        -0.001012     -0.000480     -0.000840
 -----------------------------------------------------------------------------------
    total drift:                                0.003581     -0.002000     -0.003126
```

The levels, in eV, are:

```
on the mesh  k = 0.0000 0.0000 0.0000  highest filled 2.9879  lowest empty 5.6378
on the mesh  k = 0.3333 0.0000 0.0000  highest filled 2.9218  lowest empty 5.4344
```

The gap is 5.4344 − 2.9879 = 2.4465 eV.

Step 4:

```
point 1
DAV:  10    -0.700635805661E+03    0.15735E-05   -0.88046E-06  1920   0.109E-02
   1 F= -.70063581E+03 E0= -.70063581E+03  d E =-.176442E-24
  in kB      -1.11779     1.95243     5.43805    -0.15098    -2.37991    28.85392
  largest force 435.9 meV/Å
point 2
DAV:  12    -0.700839866827E+03    0.25137E-06   -0.22098E-05  2160   0.113E-02
   1 F= -.70083987E+03 E0= -.70083987E+03  d E =-.377150E-11
  in kB       0.51355     0.00980     0.95153     0.03221    -0.37397    20.45542
  largest force 62.4 meV/Å
point 3
DAV:  11    -0.700854405909E+03    0.22329E-05   -0.45066E-06  1544   0.806E-03
   1 F= -.70085441E+03 E0= -.70085441E+03  d E =-.254091E-30
  in kB      -0.08313    -0.41012    -0.27950    -0.13194     0.13376    19.83964
  largest force 46.0 meV/Å
point 4
DAV:  11    -0.700862350506E+03    0.19730E-05   -0.41451E-06  1552   0.802E-03
   1 F= -.70086235E+03 E0= -.70086235E+03  d E =-.396184E-27
  in kB      -0.45953    -0.77095    -0.79626    -0.06047     0.11670    18.76076
  largest force 82.7 meV/Å
point 5
DAV:   9    -0.700867649076E+03   -0.86150E-06   -0.89701E-06  1968   0.947E-03
   1 F= -.70086765E+03 E0= -.70086765E+03  d E =-.527418E-26
  in kB      -0.51953    -0.34490    -0.53787    -0.11835     0.05488    19.03024
  largest force 31.7 meV/Å
point 6
DAV:   9    -0.700870621227E+03    0.41727E-06   -0.87892E-06  1912   0.949E-03
   1 F= -.70087062E+03 E0= -.70087062E+03  d E =-.506328E-25
  in kB      -0.24359    -0.09731    -0.14264    -0.06088     0.09688    18.71684
  largest force 25.2 meV/Å
point 7
DAV:   9    -0.700872268403E+03    0.42796E-06   -0.16171E-05  2256   0.133E-02
   1 F= -.70087227E+03 E0= -.70087227E+03  d E =-.734881E-25
  in kB      -0.21783    -0.11370    -0.15002    -0.11575     0.01551    18.29496
  largest force 19.5 meV/Å
point 8
DAV:   8    -0.700872908243E+03   -0.17341E-05   -0.54523E-06  1632   0.913E-03
   1 F= -.70087291E+03 E0= -.70087291E+03  d E =-.264373E-25
  in kB      -0.14672    -0.18260    -0.08411    -0.04309     0.01435    18.42663
  largest force 14.7 meV/Å
point 9
DAV:   9    -0.700873193637E+03    0.42725E-06   -0.10020E-05  1752   0.841E-03
   1 F= -.70087319E+03 E0= -.70087319E+03  d E =-.341288E-25
  in kB      -0.17625    -0.24060    -0.18062    -0.03988     0.03865    18.40728
  largest force 15.9 meV/Å
```

The last point's cell, positions and forces are:

```
  volume of cell :     1498.99
      direct lattice vectors                 reciprocal lattice vectors
     7.151745925  0.052503280 -0.000003145     0.139839836 -0.001883874  0.021371586
     0.183441622 11.741451032 -0.165314542    -0.000625360  0.085183637  0.000391891
    -2.730025482 -0.102181363 17.854258072    -0.000005766  0.000788724  0.056012680

 POSITION                                       TOTAL-FORCE (eV/Angst)
 -----------------------------------------------------------------------------------
      0.74250      1.22930      9.21435         0.000805      0.001424     -0.000667
      1.91465      3.09122      8.87078         0.001333     -0.001273      0.001291
      0.66026      8.95136     10.05797         0.000222      0.000182     -0.003230
      5.41143      9.10439      8.11118        -0.001697      0.000476      0.003062
      1.86979     10.54511      7.75649        -0.000031     -0.000862      0.004760
      4.12613     11.67288      9.44087         0.000325     -0.000578     -0.000568
      5.78317      4.72673      8.55728         0.001122      0.000031     -0.000408
      2.53955      7.11444      7.98350        -0.000455     -0.000882      0.003492
      1.01509      5.52134     10.08598         0.002288      0.002199     -0.002149
      5.18097      9.87994      5.81410        -0.000053     -0.000769      0.000156
      4.55400      6.28240     12.89936         0.000049     -0.000970      0.000293
      2.16279      8.50707      1.87120         0.000452     -0.000584      0.000890
      3.54065      4.18552     17.38257        -0.007897     -0.002060      0.006564
      3.94459      7.50891     16.50087         0.000701     -0.000012      0.000581
      1.65221      1.51854      4.26394        -0.001719     -0.000008      0.001198
      1.09778      6.05839     12.40471        -0.003113     -0.000125     -0.001654
      1.43309     10.01943      5.43373        -0.002462     -0.001270     -0.000586
      5.61561      5.03326      3.21401        -0.000951      0.000053      0.000654
      3.34643      0.64386     11.78720         0.003032      0.000375      0.000808
      0.08289      3.78011     17.70739        -0.003089      0.001387     -0.000425
      0.80210     10.95964     15.06783         0.001393      0.000592     -0.000056
      4.34937     10.85191     14.62089         0.001546     -0.001809      0.000189
      1.97751      5.15508      3.07028        -0.001804      0.000001      0.001035
     -0.04869      9.20796     12.29580         0.000411     -0.000741     -0.000406
      5.09255      1.66230      3.76098         0.000354      0.000586      0.000436
     -0.71351      3.94330      6.31963         0.001891     -0.000755      0.000923
      2.72225      0.53133      0.80488        -0.000427      0.001182     -0.000246
      6.36029      0.21283      0.73757         0.001505     -0.000851     -0.001028
      0.48157      7.47119     16.03607         0.002725      0.002100     -0.003542
      4.53597      2.51713     14.49849        -0.000109      0.000791      0.001346
      5.79317      8.71855      2.40076        -0.002156      0.001719      0.003335
      0.80211      2.91992     14.05650         0.001546      0.000717     -0.001290
      3.19797      6.96740      5.68137        -0.000345     -0.000219      0.000052
     -0.41983     11.21264      9.13541         0.002547      0.000451     -0.000424
     -0.11804      7.05760      8.31687        -0.001938     -0.000234     -0.000747
      3.24771      4.79575      8.89401        -0.004309      0.001604      0.000994
      2.54841      1.26314      7.80291        -0.005123      0.000708      0.003131
      3.21950      9.15634      9.46381         0.002098      0.001222     -0.002512
      0.04768      3.06725     10.20035        -0.001236     -0.002120     -0.004370
      2.09122      1.55781     16.44581        -0.002097      0.000399     -0.000199
      3.67015     10.79135      3.22302         0.002070     -0.003300     -0.000663
      2.56899      8.48372     13.83212        -0.000550      0.000223      0.003934
     -0.58463      0.83360      6.24535         0.000392     -0.000678      0.000720
      4.35171      6.45762      0.89170        -0.000209     -0.000268     -0.001122
      0.49365      2.78548      1.82320         0.001810     -0.001646     -0.000860
      3.40676      3.83920      5.45345        -0.000080      0.000024     -0.000926
     -0.79187      0.50737     12.74634        -0.001434      0.001919      0.000316
     -1.35079      9.85022     17.09680        -0.000179      0.001239     -0.004060
     -1.32718      5.10205     15.35306         0.011326      0.003787     -0.010489
      0.13352      7.19373      4.64855        -0.003096     -0.000438      0.002230
      3.09742      3.71291     12.07812         0.004615     -0.002937      0.000237
 -----------------------------------------------------------------------------------
    total drift:                               -0.002298     -0.001405      0.000367
```

The levels, in eV, are:

```
on the mesh  k = 0.0000 0.0000 0.0000  highest filled 2.8751  lowest empty 5.5444
on the mesh  k = 0.3333 0.0000 0.0000  highest filled 2.8030  lowest empty 5.3918
```

The gap is 5.3918 − 2.8751 = 2.5167 eV.

Step 5:

```
point 1
DAV:  11    -0.699671426391E+03    0.11114E-05   -0.11233E-05  2048   0.988E-03
   1 F= -.69967143E+03 E0= -.69967143E+03  d E =-.143172E-24
  in kB      -1.00367     2.04848     5.72978     0.04372    -2.17873    29.63986
  largest force 431.2 meV/Å
point 2
DAV:  12    -0.699900063877E+03    0.15598E-05   -0.59458E-06  1840   0.682E-03
   1 F= -.69990006E+03 E0= -.69990006E+03  d E =-.148451E-25
  in kB       0.29274     0.06323     1.41134     0.20738    -0.38692    21.56273
  largest force 94.5 meV/Å
point 3
DAV:  11    -0.699950318515E+03    0.11271E-05   -0.12599E-05  2160   0.125E-02
   1 F= -.69995032E+03 E0= -.69995032E+03  d E =-.989116E-22
  in kB      -0.21683    -0.76951     0.09482    -0.12072     0.06159    19.25379
  largest force 52.6 meV/Å
point 4
DAV:  12    -0.699984072176E+03    0.17764E-06   -0.27941E-06  1424   0.626E-03
   1 F= -.69998407E+03 E0= -.69998407E+03  d E =-.306232E-17
  in kB      -0.60515    -0.90163    -0.82927    -0.23283     0.30530    17.90041
  largest force 72.5 meV/Å
point 5
DAV:  11    -0.700010562632E+03   -0.60662E-06   -0.16582E-05  2208   0.131E-02
   1 F= -.70001056E+03 E0= -.70001056E+03  d E =-.319534E-15
  in kB      -0.41208    -0.64657    -0.99351    -0.26471     0.28690    17.21996
  largest force 67.2 meV/Å
point 6
DAV:  11    -0.700031129055E+03    0.12973E-05   -0.72034E-06  1784   0.841E-03
   1 F= -.70003113E+03 E0= -.70003113E+03  d E =-.368376E-14
  in kB      -0.06697    -0.10094    -0.49461    -0.11771     0.19884    17.14298
  largest force 81.0 meV/Å
point 7
DAV:  11    -0.700044996975E+03    0.97223E-06   -0.56990E-06  1776   0.940E-03
   1 F= -.70004500E+03 E0= -.70004500E+03  d E =-.721948E-16
  in kB       0.19813    -0.03500    -0.02690     0.11591    -0.05863    16.51293
  largest force 91.6 meV/Å
point 8
DAV:  11    -0.700049269037E+03    0.24443E-06   -0.57730E-06  1736   0.804E-03
   1 F= -.70004927E+03 E0= -.70004927E+03  d E =-.128695E-18
  in kB      -0.08122     0.11876     0.02514    -0.12758     0.07174    17.00053
  largest force 83.3 meV/Å
point 9
DAV:   9    -0.700051487277E+03   -0.12141E-05   -0.21954E-05  2392   0.132E-02
   1 F= -.70005149E+03 E0= -.70005149E+03  d E =-.100223E-18
  in kB      -0.33181    -0.30832    -0.55476    -0.29801     0.12251    16.74107
  largest force 113.6 meV/Å
point 10
DAV:   9    -0.700056507926E+03    0.15999E-05   -0.15664E-05  2224   0.999E-03
   1 F= -.70005651E+03 E0= -.70005651E+03  d E =-.163891E-19
  in kB      -0.12602    -0.14333    -0.08628     0.08423    -0.10428    17.13504
  largest force 65.3 meV/Å
point 11
DAV:  10    -0.700060883406E+03    0.89393E-06   -0.21133E-06  1408   0.585E-03
   1 F= -.70006088E+03 E0= -.70006088E+03  d E =-.296721E-19
  in kB      -0.04997    -0.11841    -0.09948     0.06060     0.00196    17.05272
  largest force 51.9 meV/Å
point 12
DAV:   9    -0.700065856240E+03   -0.17396E-05   -0.12078E-05  2184   0.106E-02
   1 F= -.70006586E+03 E0= -.70006586E+03  d E =-.249790E-21
  in kB       0.04063    -0.13348    -0.12715    -0.02755    -0.00842    16.98258
  largest force 77.0 meV/Å
point 13
DAV:  11    -0.700072197918E+03    0.96201E-06   -0.32261E-06  1664   0.667E-03
   1 F= -.70007220E+03 E0= -.70007220E+03  d E =-.903937E-21
  in kB       0.38758    -0.25566    -0.15322     0.00701    -0.24702    16.97285
  largest force 75.6 meV/Å
point 14
DAV:   9    -0.700078296715E+03    0.87349E-06   -0.69698E-06  1800   0.885E-03
   1 F= -.70007830E+03 E0= -.70007830E+03  d E =-.635480E-19
  in kB       0.32472    -0.21476    -0.14105    -0.04740    -0.16081    16.84297
  largest force 137.4 meV/Å
point 15
DAV:  11    -0.700074551512E+03    0.65390E-06   -0.20190E-05  2320   0.120E-02
   1 F= -.70007455E+03 E0= -.70007455E+03  d E =-.403788E-15
  in kB      -1.16614    -0.39697    -0.45880    -0.15603     0.21584    16.85762
  largest force 132.8 meV/Å
point 16
DAV:  11    -0.700086150431E+03    0.62457E-06   -0.76502E-06  1880   0.856E-03
   1 F= -.70008615E+03 E0= -.70008615E+03  d E =-.896857E-16
  in kB      -0.03589    -0.26805    -0.31092    -0.03280    -0.01497    16.92177
  largest force 28.6 meV/Å
point 17
DAV:   9    -0.700090488145E+03    0.16578E-05   -0.41544E-06  1680   0.723E-03
   1 F= -.70009049E+03 E0= -.70009049E+03  d E =-.559864E-16
  in kB      -0.26466    -0.28643    -0.18698     0.06482    -0.08528    16.94476
  largest force 28.9 meV/Å
point 18
DAV:   9    -0.700093334555E+03    0.98841E-06   -0.56294E-06  1752   0.842E-03
   1 F= -.70009333E+03 E0= -.70009333E+03  d E =-.576306E-17
  in kB      -0.27873    -0.28610    -0.38988    -0.14950     0.10286    16.71979
  largest force 32.6 meV/Å
```

The last point's cell, positions and forces are:

```
  volume of cell :     1530.50
      direct lattice vectors                 reciprocal lattice vectors
     7.206807514  0.085511634 -0.000318369     0.138787378 -0.002396851  0.028134572
     0.248759472 11.618277180 -0.237337756    -0.001021695  0.086110246  0.000836562
    -3.710980881 -0.221692089 18.287320520    -0.000010844  0.001117520  0.054694044

 POSITION                                       TOTAL-FORCE (eV/Angst)
 -----------------------------------------------------------------------------------
      0.27605      1.12766      9.33994         0.002206      0.004843      0.001498
      1.57164      2.92559      9.13124        -0.003645     -0.007082     -0.000989
      0.31697      8.81108     10.18208        -0.001347     -0.002994      0.004524
      5.06809      8.92704      8.27434        -0.005297     -0.002950      0.001473
      1.50861     10.28622      7.82619         0.002751      0.001246     -0.000612
      3.77907     11.51889      9.47728        -0.004241      0.003259      0.004555
      5.43959      4.58061      8.77845        -0.005025     -0.001877     -0.004448
      2.25573      6.89827      8.18685         0.001820     -0.003061     -0.006313
      0.64678      5.36778     10.24639         0.000736      0.000040     -0.001739
      4.74690      9.74148      5.97246        -0.001361     -0.003526     -0.001286
      3.99626      6.13526     13.30244         0.003269      0.002983      0.002497
      2.22251      8.39731      1.41242         0.001435      0.004630     -0.003098
      2.65900      4.18680     17.78570         0.019199      0.000656     -0.015295
      3.22277      7.53487     16.86588        -0.006961     -0.002811      0.003861
      1.21406      1.33794      4.31303         0.004354      0.004003     -0.005888
      0.54244      6.01564     12.51987        -0.006147     -0.002965     -0.002358
      1.03868      9.60780      5.53992        -0.005431     -0.005514     -0.002567
      5.07730      4.89310      3.10242         0.009328      0.018604     -0.000643
      2.96149      0.69903     11.87925        -0.001980     -0.007277     -0.002018
      2.80740      4.14232      0.13729         0.008355      0.004895     -0.008943
      0.33677     10.89874     15.31394         0.001613      0.003265      0.001658
      4.05264     10.43160     14.43762        -0.004261     -0.007141      0.014417
      1.32012      5.14130      3.64399         0.007904      0.001833     -0.013694
     -0.42584      9.18041     12.39079        -0.000528     -0.004411     -0.011647
      4.68769      1.48823      3.87246         0.000016      0.000449      0.005514
     -1.22234      3.75951      6.48001         0.004379     -0.000898      0.000623
      2.75698      0.61959      0.88416         0.004902     -0.006529     -0.000603
      6.52378      0.37002      0.48156         0.000810     -0.000357     -0.002778
     -0.25183      7.33140     16.19910         0.003387      0.002086     -0.001380
      3.78103      2.35175     14.99326         0.006603     -0.001974     -0.003474
      5.74523      8.77711      2.66189        -0.005404      0.002307     -0.000644
      0.00585      3.03159     14.47503         0.007734     -0.004739     -0.002757
      3.29096      6.69904      6.01077        -0.003275     -0.008045     -0.002374
     -0.81869     11.01149      9.17607        -0.001828     -0.001492      0.003520
     -0.45499      6.87577      8.46780        -0.005165      0.000428      0.001863
      2.92353      4.60804      9.23659        -0.002600     -0.001960      0.000703
      2.06589      1.14622      7.90176        -0.005039     -0.001157      0.007611
      2.86822      8.99957      9.60340         0.001971      0.003178     -0.000025
     -0.32246      2.93264     10.43252         0.006903     -0.006618     -0.010779
      0.96722      1.72840     17.05193        -0.018467     -0.000538      0.012956
      3.25457     10.52032      3.31104         0.001324     -0.001163     -0.009131
      1.95106      8.31647     14.08971         0.006884     -0.000563      0.012060
     -0.98348      0.62737      6.30258        -0.004815      0.002757     -0.000622
      4.69008      6.72228      0.68767        -0.011302      0.008481     -0.006968
      0.31865      2.87086      1.92580         0.021856     -0.012796     -0.013748
      2.97693      3.61007      5.66414        -0.004869      0.009251      0.017555
     -1.36208      0.51732     12.98080         0.006261      0.011154     -0.006882
     -2.02257      9.83981     17.16571         0.005101      0.006499     -0.002410
     -2.19473      4.97840     15.87036        -0.017278     -0.000961      0.016887
     -0.81587      6.85732      5.06844        -0.009801      0.001916      0.031070
      2.44916      3.62706     12.51277        -0.005034      0.002634      0.001268
 -----------------------------------------------------------------------------------
    total drift:                                0.002437     -0.003918     -0.001516
```

The levels, in eV, are:

```
on the mesh  k = 0.0000 0.0000 0.0000  highest filled 2.7497  lowest empty 5.4134
on the mesh  k = 0.3333 0.0000 0.0000  highest filled 2.6566  lowest empty 5.3098
```

The gap is 5.3098 − 2.7497 = 2.5601 eV.

The table follows the longest of each kind of bond that the unstrained crystal has, which are the contacts within 1.2 times an atom's nearest distance and under 1 Å longer than the sum of the covalent radii, or else under 1.1 times that sum, counting only a cation's distances to anions. Together, the steps are:

| strain (%) | stress (GPa) | energy (meV/atom) | volume (Å³/atom) | space group | gap on the mesh (eV) | longest Ba–As (Å) | longest Ba–Cl (Å) | longest Be–As (Å) | longest Mg–As (Å) | longest Mg–Cl (Å) |
| --- | --- | --- | --- | --- | --- | --- | --- | --- | --- | --- |
| 0.00 | 0.000 | 0.00 | 28.403 | P1 | 2.233 | 3.653 | 3.729 | 2.274 | 2.731 | 2.479 |
| 5.33 | 0.611 | 2.79 | 28.453 | P1 | 2.292 | 3.685 | 4.014 | 2.284 | 2.730 | 2.459 |
| 10.67 | 1.203 | 11.45 | 28.622 | P1 | 2.374 | 3.881 | 4.141 | 2.288 | 2.734 | 2.452 |
| 16.04 | 1.693 | 25.32 | 28.883 | P1 | 2.446 | 4.157 | 4.257 | 2.289 | 2.744 | 2.452 |
| 21.51 | 1.841 | 42.73 | 29.392 | P1 | 2.517 | 4.550 | 4.586 | 2.292 | 2.755 | 2.443 |
| 27.24 | 1.672 | 58.02 | 30.010 | P1 | 2.560 | 4.937 | 5.110 | 2.298 | 2.786 | 2.474 |

In the relaxed steps the other five stresses stay within 0.015 GPa of the unstrained cell's. The first step's rise in stress over its strain is 11.5 GPa, where the elastic tensor, calculated separately, gives 12.0 for a very small one. The work of a step is the mean of stress times volume at its two ends, times its logarithmic strain, summed over the components. Up to step 4 that comes to 42.2 meV per atom, against a rise in energy of 42.7.

The highest stress is 1.84 GPa, at step 4, so the peak lies at a strain between 16.0 and 27.2%. If the curve bends downwards, no step rises by more than the one before it, so the peak is at most 2 × 1.693 − 1.203 = 2.18 GPa. The strength is then 1.84 to 2.18 GPa. At step 5 the bond that has stretched most in proportion, which need not be the longest, is Ba–Cl, from 3.22 Å at rest to 5.11.

### All the loads

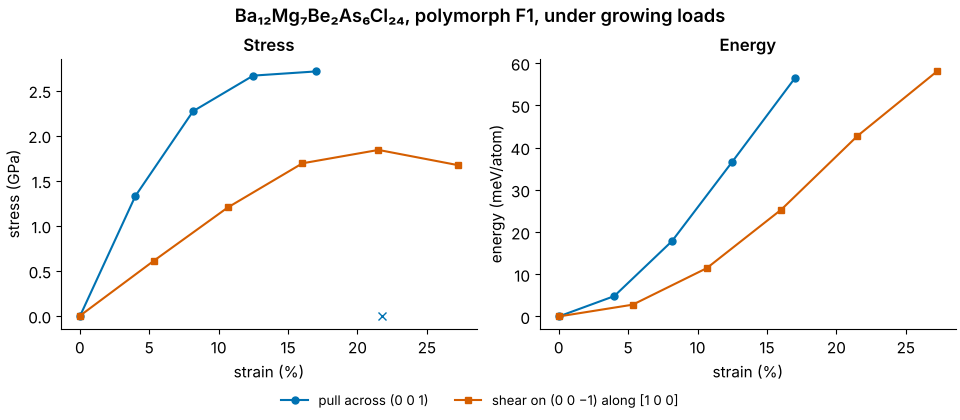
The stress (left) and the energy (right) of polymorph F1 along each load, with the other strains and the atoms relaxed at every step. A curve's peak, which lies near its highest point, is its ideal strength. A curve that ends without a peak gives only a lower bound on its strength. A cross at zero stress marks the strain of a further step, which isn't drawn since its atoms didn't settle.

In the pull across (0 0 1), the atoms were still moving when the last step stopped, with a force of 63 meV/Å. By then one Ba–Cl contact had come from 3.97 Å at rest to a bond's 3.16, so the structure may have been changing into another. In the shear on (0 0 −1) along [1 0 0], step 5 stopped short of the limits, with a force of 33 meV/Å. These strengths are for a perfect crystal at 0 K, with its symmetry kept, and along these loads alone. The weakest direction may be another, and vibrations and flaws would lower them all. Their ranges come from the steps' size alone, and leave out the k-mesh and the functional's error.
